# Simulated properties of SrMnAg2I8, polymorph S3

The nominal charges in SrMnAg2I8 are Sr +2, Mn +4, Ag +1 and I -1. A structure search gave the polymorphs and their orderings their names. “The learned potential” is the interatomic potential of that search. Our DFT code, like VASP, is a plane-wave DFT code. r²SCAN+EpsX is a hybrid whose share of exact exchange is set by the crystal's calculated ε∞. These logs supplement a report on the compound, whose other calculations supply the inputs that aren't derived here.

S3, an ordered state, as relaxed in r²SCAN+rVV10 with no U, in fractional coordinates:
P1; a 4.411, b 11.035, c 18.155, α 100.8, β 90.0, γ 90.5
Sr 0.313 0.742 0.281
Sr 0.802 0.768 0.945
Mn 0.810 0.752 0.520
Mn 0.310 0.749 0.715
Ag 0.885 0.340 0.143
Ag 0.393 0.144 0.094
Ag 0.358 0.066 0.369
Ag 0.779 0.442 0.008
I 0.291 0.535 0.934
I 0.815 0.606 0.151
I 0.808 0.263 0.555
I 0.311 0.888 0.079
I 0.806 0.606 0.373
I 0.315 0.905 0.474
I 0.094 0.290 0.420
I 0.818 0.966 0.271
I 0.310 0.605 0.566
I 0.817 0.902 0.663
I 0.360 0.250 0.688
I 0.377 0.300 0.235
I 0.806 0.606 0.760
I 0.305 0.911 0.857
I 0.883 0.189 0.993
I 0.670 0.229 0.816
Sr has 7 I at 3.28–3.63 Å; Mn has 6 I at 2.81–3.05 Å; Ag has 4 I at 2.74–3.05 Å; I–I contacts of 2.74–3.15 Å.
By those neighbours, the Sr polyhedra share faces with one another and form chains; the Mn polyhedra share edges with one another and form chains; the Ag polyhedra share corners and edges with one another and form chains. All the bonds between cations and anions together form isolated groups and a three-dimensional network.

A calculation below may use another cell or other axes, or relax the structure again.

## Magnetism of SrMnAg2I8, polymorph S3

These runs look for the magnetic ground state. They fix a Hubbard U, try several fillings of the open shells, and go on to compare spin orders where there are any to compare.

Starting structure, polymorph S3, as r²SCAN+rVV10 relaxed it
atoms  volume (Å³ an atom)
24     36.167

Our DFT code, linear response in r²SCAN+U, polymorph S3, in a first state, with U in = Mn 4.0 eV, cell repeated 2×1×1
Crystal: 48 atoms, lattice volume = 1736.006 Å³
Mn (atom 0 and its equivalents): n₀ = 5.2060, χ₀ = -0.0621 eV⁻¹, χ = -0.0537 eV⁻¹, U = 2.518 eV
Mn (atom 1 and its equivalents): n₀ = 5.2037, χ₀ = -0.0611 eV⁻¹, χ = -0.0531 eV⁻¹, U = 2.467 eV

Our DFT code, linear response in r²SCAN+U, polymorph S3, in the lowest state of the search below, with U in = Mn 2.49 eV, cell repeated 2×1×1
Crystal: 48 atoms, lattice volume = 1736.006 Å³
Mn (atom 0 and its equivalents): n₀ = 5.2452, χ₀ = -0.0792 eV⁻¹, χ = -0.0652 eV⁻¹, U = 2.721 eV
Mn (atom 1 and its equivalents): n₀ = 5.2428, χ₀ = -0.0780 eV⁻¹, χ = -0.0646 eV⁻¹, U = 2.670 eV

U by element, polymorph S3. The U used comes from the state before the last search, as the mean over that element's sites, and the last column is how far it moves when recalculated in that search's lowest state
element  U used (eV)  from             change (eV)
Mn       2.49         linear response  0.21

Occupation-matrix control in r²SCAN+U, polymorph S3, Mn with 3 electrons: 12 of 12 starts converged, and the lowest 10 end within 1 meV an ion of each other
above lowest (eV an ion)  gap (eV)  moments (μB)
0.0000                    1.27      Mn +4.62,+4.63

Our DFT code, U-ramping in r²SCAN+U, polymorph S3 (some columns)
ramp step   1: up U = 0.0000 eV  F+E_penalty+E_count = -165800.66178710 eV  (n_scf = 26, accepted)
ramp step   2: up U = 0.2500 eV  F+E_penalty+E_count = -165800.58509517 eV  (n_scf = 10, accepted)
ramp step   3: up U = 0.5000 eV  F+E_penalty+E_count = -165800.51026511 eV  (n_scf = 10, accepted)
ramp step   4: up U = 1.0000 eV  F+E_penalty+E_count = -165800.36605757 eV  (n_scf = 11, accepted)
ramp step   5: up U = 1.5000 eV  F+E_penalty+E_count = -165800.22890159 eV  (n_scf = 11, accepted)
ramp step   6: up U = 2.2500 eV  F+E_penalty+E_count = -165800.03581802 eV  (n_scf = 12, accepted)
ramp step   7: up U = 2.4900 eV  F+E_penalty+E_count = -165799.97711341 eV  (n_scf = 10, accepted)

The routes to the ground state at that U, polymorph S3. Each is named for its start, which the run is free to leave. The fillings tried have the nominal charge's count of electrons, or one within an electron of it. Where none of them beat the state that the search began with, an element's lowest filling is that state's
route                          E (eV)         gap (eV)  moments (μB)
lowest of all                  -165799.97711  1.273     Mn +4.62,+4.63
each element's lowest filling  -165799.97711  1.273     Mn +4.62,+4.63
Our code's search              -165799.97711  1.273     Mn +4.62,+4.63
U-ramping                      -165799.97711  1.273     Mn +4.62,+4.63

The state that goes on, after relaxation of the cell and atoms in r²SCAN+U+D4, polymorph S3
state      atoms  volume (Å³ an atom)  space group  E (eV)         gap (eV)  moments (μB)
filling 1  24     37.071               P1           -165802.94947  1.287     Mn +4.64,+4.65

The primitive cell to which the supercells and wavevectors below refer, and its spins, polymorph S3
a =   4.4318   0.0054   0.0049  (Å; length 4.432)
b =  -0.0622  11.2023   0.0799  (Å; length 11.203)
c =  -0.0084  -3.5108  17.8960  (Å; length 18.237)
element  fractional position   moment (μB)
Mn       0.8088 0.7513 0.5187  +4.64
Mn       0.3087 0.7507 0.7155  +4.65

Collinear spin orders in r²SCAN+U, polymorph S3: the lowest 14 of 31, each against parallel spins in its own supercell (rows of the matrix on the primitive cell)
supercell    spins     above parallel (meV a primitive cell)  gap (eV)
100/011/002  uudd      -0.036                                 1.30
100/011/004  uuuuuudd  -0.017                                 1.30
101/013/004  uududdud  0.817                                  1.30
101/011/004  uududdud  0.820                                  1.30
101/010/004  uuuudddd  0.888                                  1.30
101/011/004  uuuudddd  0.889                                  1.30
101/013/004  uuuudddd  0.890                                  1.30
101/010/003  uududd    1.330                                  1.30
101/012/003  uududd    1.332                                  1.30
101/011/003  uududd    1.333                                  1.30
101/012/003  uuduud    1.360                                  1.30
101/011/003  uuuudd    1.458                                  1.30
101/011/002  uddu      2.512                                  1.30
101/010/002  uddu      2.516                                  1.30

The order that is called the lowest from here on, polymorph S3
uudd in 100/011/002

Heisenberg fit, E = −Σ J s·s′ over pairs of unit spins within 13.5 Å, polymorph S3: 31 orders, rms energy 3.069 meV, rms miss of an order that is left out 0.063 meV
pair   distance (Å)  pairs a cell  J (meV)  error (meV)
Mn–Mn  4.22–4.22     2             1.483    0.009
Mn–Mn  4.43–4.43     2             -0.074   0.008
Mn–Mn  7.55–7.56     2             -0.057   0.007
Mn–Mn  8.86–8.86     2             -0.072   0.005
Mn–Mn  11.20–11.20   2             -0.004   0.006
Mn–Mn  11.31–11.33   2             -0.003   0.007
Mn–Mn  11.65–11.65   2             -0.002   0.009
Mn–Mn  12.03–12.03   2             -0.001   0.005
Mn–Mn  12.07–12.07   2             -0.001   0.005
Mn–Mn  12.58–12.59   2             -0.001   0.007
Mn–Mn  12.92–12.92   1             -0.001   0.009
Mn–Mn  12.97–12.97   1             -0.002   0.009
Mn–Mn  13.30–13.30   2             0.010    0.007

Our DFT code, HSE06, polymorph S3, the lowest order, run in supercell 100/011/002
Crystal: 48 atoms, lattice volume = 1779.431 Å³
Magnetization: 0.0000 μB (398.0000 up, 398.0000 down)
Absolute magnetization: 20.1022 μB (∫|ρ↑−ρ↓|, with the PAW one-centre terms)
E sigma→0 (E₀):  -331129.086148 eV

Our DFT code, HSE06, polymorph S3, a rival (uu in 100/010/001), run in supercell 100/011/002
Crystal: 48 atoms, lattice volume = 1779.431 Å³
Magnetization: 20.0000 μB (408.0000 up, 388.0000 down)
Absolute magnetization: 20.1112 μB (∫|ρ↑−ρ↓|, with the PAW one-centre terms)
E sigma→0 (E₀):  -331129.086044 eV

That rival above the lowest order, polymorph S3. It is the closest among the orders that fit one supercell with the lowest, kept their moments before the hybrid and differ from it in the fitted pairs' alignments. The hybrid's difference is rounded to a hundredth of a meV
functional  meV a primitive cell
r²SCAN+U    0.036
HSE06       0.050
other orders that lie below that rival in r²SCAN+U and weren't run in HSE06: 1, the nearest within 0.019 meV of the lowest

Classical Monte Carlo on the fitted couplings, without anisotropy, polymorph S3. The order parameter m is the root of the spins' share in their strongest wavevector, and the other columns are the largest cell's. χ is from the net moment's mean square with nothing subtracted, so in a cell with a net moment it grows with the cell
T (K)  m, 576 spins  m, 1152 spins  m, 3120 spins  C (k_B a spin)  χ (μB/T a spin)  net moment / saturation  wavevector
0.264  0.460         0.363          0.293          1.05            19.3             0.017                    0.077 0.5 0.333
0.351  0.389         0.325          0.218          1.02            30.1             0.024                    0.038 0.5 0.667
0.466  0.321         0.255          0.174          1.06            21.5             0.024                    0.077 0.5 0.333
0.618  0.287         0.246          0.149          0.95            26.4             0.030                    0.038 0.5 0
0.82   0.257         0.205          0.138          1.01            24.6             0.033                    0.038 0.5 0

Peaks in that Monte Carlo, polymorph S3
spins  peak of m's variance (K)  maximum of smoothed C (K)  its height (k_B a spin)
576    0.65                      0.305                      1.16
1152   0.29                      0.945                      1.03
3120   0.39                      0.434                      1.03
peak of m's variance for 8 sets of couplings drawn from the fit's errors, each cooled through half as many temperatures, 576 spins (K): 0.63, 0.35, 0.42, 0.47, 0.31, 0.64, 0.41, 0.31
their standard deviation (K): 0.13
m at the lowest temperature (0.264 K), from the smallest cell to the largest: 0.460, 0.363, 0.293
the largest cell's strongest wavevector at the 6 temperatures below the peak: 0.038 0.5 0.667 at 2; 0.077 0.5 0.333 at 1; 0.077 0.5 0 at 1; 0.077 0.5 0.833 at 1; others at 1
its highest m there: 0.293, too low to establish an order with one wavevector

The lowest order after its own relaxation in r²SCAN+U+D4, polymorph S3. A supercell has its own k-mesh, so this energy doesn't compare with the primitive cell's
state         atoms  volume (Å³ an atom)  space group  E (eV)        gap (eV)  moments (μB)
lowest order  48     37.195               P1           -331605.9704  1.295     Mn +4.64,+4.65,-4.64,-4.65



Our DFT code, the lowest of the runs with spin–orbit coupling, polymorph S3. Fully relativistic potentials give this energy a zero of its own
Magnetization: |M| = 0.0000 μB,  M = (+0.0000, -0.0000, -0.0000) μB
E sigma→0 (E₀):  -331132.529482 eV
--- Hubbard shell moments (per corrected site; Tr N in electrons; μ in μ_B) ---
  shell 0 (Mn): Tr N=5.2370  μ_S=(-0.1476, +4.4495, -1.6413)  μ_L=(-0.0007, +0.0174, -0.0075)  μ=(-0.1483, +4.4669, -1.6488)
  shell 1 (Mn): Tr N=5.2352  μ_S=(-0.1477, +4.4528, -1.6426)  μ_L=(-0.0005, +0.0165, -0.0067)  μ=(-0.1482, +4.4692, -1.6492)
  shell 2 (Mn): Tr N=5.2370  μ_S=(+0.1476, -4.4495, +1.6413)  μ_L=(+0.0007, -0.0174, +0.0075)  μ=(+0.1483, -4.4669, +1.6488)
  shell 3 (Mn): Tr N=5.2352  μ_S=(+0.1477, -4.4528, +1.6426)  μ_L=(+0.0005, -0.0165, +0.0067)  μ=(+0.1482, -4.4692, +1.6492)

Our DFT code, high-frequency dielectric tensor by linear response in HSE06, polymorph S3, and the hybrid's share of exact exchange
  4.403   -0.006   -0.172
 -0.006    3.807   -0.354
 -0.172   -0.354    5.733
3 / trace = 3 / 13.943 = 0.215
Our DFT code warned that the k-mesh looks too coarse for this response.

On the structure relaxed in r2SCAN+EpsX+D4, polymorph S3 (48 atoms, P1, 36.811 Å³ an atom). The gaps are between the points of a coarse k-mesh, and so are upper limits
method and order                E (eV)         gap (eV)  net moment (μB)  moments (μB)
r2SCAN+EpsX+D4, lowest order    -331606.95638  2.684     0.0              Mn +4.64,+4.65,-4.64,-4.65
r2SCAN+EpsX+D4, parallel spins  -331606.95631  2.677     20.0             Mn +4.64,+4.65,+4.64,+4.65
HSE06+D4, lowest order          -331144.27005  2.015     0.0              Mn +4.60,+4.62,-4.60,-4.62

The lowest order's own cell after that relaxation, and its moments over 0.3 μB, polymorph S3
a =   4.4173  -0.0026  -0.0016  (Å; length 4.417)
b =  -0.1103   7.6827  17.8378  (Å; length 19.422)
c =   0.1646 -22.4750  -0.1174  (Å; length 22.476)
element  fractional position   moment (μB)
Mn       0.8087 0.5181 0.3815  +4.64
Mn       0.3102 0.7146 0.4810  +4.65
Mn       0.8087 0.5180 0.8815  -4.64
Mn       0.3102 0.7146 0.9810  -4.65

### Limits

An order is the lowest only among the collinear ones that were tried, and on the one state of the open shells that they started from. Any temperature is for classical spins with fitted couplings. For an open f shell that isn't half filled, those leave out the shell's large anisotropy, and the temperature is no prediction.

## Thermal expansion and heat capacity of polymorph S3

The phonons here are calculated in the learned interatomic potential that was used for the structure search.

A harmonic crystal doesn't expand. A real one does because its frequencies change with strain, so that straining it can lower the phonons' free energy at the cost of some elastic energy. Two routes are taken. The first expands to first order about the static structure, which gives every direction. The second finds the least of the free energy over several volumes, which also gives the bulk modulus against temperature, but it keeps the static shape of the cell at each volume. Neither includes the change of frequency that the phonons' own amplitudes bring.

### Polymorph S3

The structure (P1, 24 atoms) was taken from DFT and relaxed again in the learned potential, since phonons need a structure at rest in the forces that are used. Its volume went from 36.167 to 35.911 Å³ per atom, a change of −0.7%, and the furthest that an atom moved within the cell was 0.219 Å. The conventional cell is then a = 4.338, b = 11.143 and c = 18.192 Å, with α = 101.5°, β = 90.0° and γ = 90.2°.

The force constants come from moving each of the 24 atoms of the primitive cell by ±0.02 Å along three axes, in a supercell of 192 atoms whose shortest repeat is 20.2 Å. On a mesh of 20×8×4 wave vectors, which avoids Γ, the frequencies reach 5.83 THz and average 2.44 THz. As interpolated, the lowest is imaginary, at 0.08i THz, and the 0.05% of the modes that are imaginary or under 0.1 THz are left out of every sum.

The softest interpolated modes were calculated again in supercells that hold their wave vectors, which are given in the conventional cell's reciprocal axes.

| q | Atoms in the supercell | Lowest mode as interpolated (THz) | Calculated directly (THz) |
| --- | --- | --- | --- |
| (−1/44, 3/44, −3/22) | 1056 | 0.09i | 0.09 |
| (0, 0, 1/2) | 48 | 0.06i | 0.21 |
| (0, 1/8, −1/4) | 192 | 0.07i | 0.14 |

The mesh's modes are spread as follows, per atom of the crystal. Each mode is divided among the elements by their shares of its kinetic energy.

| Frequency (THz) | All | Mn | Sr | Ag | I |
| --- | --- | --- | --- | --- | --- |
| 0.00 to 0.19 | 0.0077 | 0.0001 | 0.0003 | 0.0022 | 0.0050 |
| 0.19 to 0.39 | 0.0249 | 0.0005 | 0.0011 | 0.0076 | 0.0157 |
| 0.39 to 0.58 | 0.0605 | 0.0013 | 0.0026 | 0.0177 | 0.0390 |
| 0.58 to 0.78 | 0.1349 | 0.0024 | 0.0050 | 0.0475 | 0.0800 |
| 0.78 to 0.97 | 0.2070 | 0.0035 | 0.0057 | 0.0734 | 0.1244 |
| 0.97 to 1.17 | 0.1616 | 0.0038 | 0.0057 | 0.0422 | 0.1099 |
| 1.17 to 1.36 | 0.1855 | 0.0063 | 0.0122 | 0.0322 | 0.1349 |
| 1.36 to 1.56 | 0.1876 | 0.0085 | 0.0128 | 0.0310 | 0.1353 |
| 1.56 to 1.75 | 0.1315 | 0.0061 | 0.0059 | 0.0207 | 0.0988 |
| 1.75 to 1.94 | 0.1130 | 0.0078 | 0.0052 | 0.0063 | 0.0938 |
| 1.94 to 2.14 | 0.1819 | 0.0071 | 0.0068 | 0.0088 | 0.1591 |
| 2.14 to 2.33 | 0.1478 | 0.0054 | 0.0066 | 0.0082 | 0.1276 |
| 2.33 to 2.53 | 0.1729 | 0.0067 | 0.0055 | 0.0127 | 0.1480 |
| 2.53 to 2.72 | 0.1036 | 0.0023 | 0.0037 | 0.0207 | 0.0770 |
| 2.72 to 2.92 | 0.0932 | 0.0027 | 0.0102 | 0.0159 | 0.0644 |
| 2.92 to 3.11 | 0.1706 | 0.0061 | 0.0149 | 0.0300 | 0.1197 |
| 3.11 to 3.31 | 0.0887 | 0.0072 | 0.0121 | 0.0095 | 0.0599 |
| 3.31 to 3.50 | 0.1285 | 0.0192 | 0.0203 | 0.0147 | 0.0743 |
| 3.50 to 3.69 | 0.1628 | 0.0164 | 0.0354 | 0.0200 | 0.0910 |
| 3.69 to 3.89 | 0.0776 | 0.0080 | 0.0163 | 0.0153 | 0.0379 |
| 3.89 to 4.08 | 0.1016 | 0.0100 | 0.0183 | 0.0277 | 0.0456 |
| 4.08 to 4.28 | 0.0828 | 0.0241 | 0.0166 | 0.0135 | 0.0286 |
| 4.28 to 4.47 | 0.0794 | 0.0181 | 0.0158 | 0.0198 | 0.0258 |
| 4.47 to 4.67 | 0.0273 | 0.0107 | 0.0079 | 0.0023 | 0.0065 |
| 4.86 to 5.06 | 0.0341 | 0.0183 | 0.0011 | 0.0001 | 0.0147 |
| 5.06 to 5.25 | 0.0682 | 0.0304 | 0.0014 | 0.0001 | 0.0364 |
| 5.25 to 5.44 | 0.0227 | 0.0168 | 0.0008 | 0.0000 | 0.0051 |
| 5.64 to 5.83 | 0.0417 | 0.0002 | 0.0000 | 0.0000 | 0.0414 |

#### Heat capacity and entropy

With x = hν/kT, a mode adds k·x²eˣ/(eˣ − 1)² to the heat capacity, k[x/(eˣ − 1) − ln(1 − e⁻ˣ)] to the entropy, and hν/2 + kT ln(1 − e⁻ˣ) to the free energy. These are averaged over the mesh, and given per atom. The mean square frequency is 7.65 THz², which corresponds to a Debye temperature of (h/k)·√(5⟨ν²⟩/3) = 171 K.

| T (K) | Free energy (meV) | Energy (meV) | Entropy (k) | Cv (k) | Cv (J/(g K)) |
| --- | --- | --- | --- | --- | --- |
| 0 | 15.12 | 15.12 | 0.0000 | 0.0000 | 0.0000 |
| 30 | 14.34 | 16.48 | 0.8265 | 1.2464 | 0.0905 |
| 40 | 13.45 | 17.73 | 1.2412 | 1.6389 | 0.1191 |
| 50 | 12.21 | 19.28 | 1.6407 | 1.9389 | 0.1408 |
| 75 | 7.69 | 24.01 | 2.5245 | 2.3956 | 0.1740 |
| 100 | 1.45 | 29.44 | 3.2482 | 2.6219 | 0.1905 |
| 125 | −6.21 | 35.23 | 3.8477 | 2.7443 | 0.1993 |
| 150 | −15.06 | 41.23 | 4.3549 | 2.8166 | 0.2046 |
| 200 | −35.68 | 53.55 | 5.1771 | 2.8930 | 0.2101 |
| 250 | −59.43 | 66.10 | 5.8271 | 2.9300 | 0.2128 |
| 300 | −85.73 | 78.78 | 6.3633 | 2.9506 | 0.2143 |
| 350 | −114.15 | 91.52 | 6.8191 | 2.9631 | 0.2152 |
| 400 | −144.41 | 104.30 | 7.2154 | 2.9713 | 0.2158 |
| 450 | −176.26 | 117.12 | 7.5657 | 2.9770 | 0.2163 |
| 500 | −209.55 | 129.96 | 7.8796 | 2.9811 | 0.2165 |
| 600 | −279.87 | 155.67 | 8.4236 | 2.9864 | 0.2169 |
| 700 | −354.49 | 181.42 | 8.8842 | 2.9896 | 0.2172 |
| 800 | −432.81 | 207.19 | 9.2836 | 2.9917 | 0.2173 |
| 900 | −514.35 | 232.98 | 9.6360 | 2.9931 | 0.2174 |
| 1000 | −598.77 | 258.78 | 9.9515 | 2.9942 | 0.2175 |

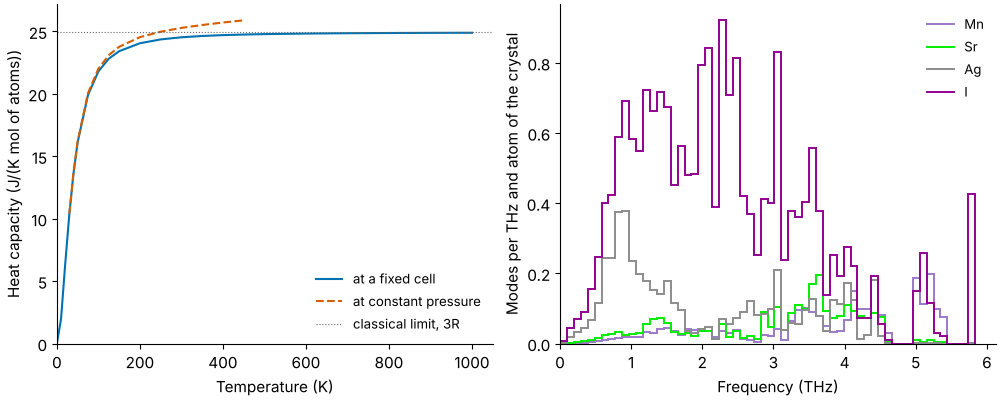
The lattice's heat capacity in S3 (left), and the density of the phonons from which it comes, divided among the elements by their shares of each mode's kinetic energy (right). The curve at constant pressure ends before the strain from warming passes 1.7% in the mean or 3% in one direction.

#### Stiffness

The cell was strained by ±0.6% in each of the six Voigt directions, with shears as engineering strains, and its atoms were relaxed each time. x, y and z are the Cartesian axes in which the conventional cell's unit vectors are a = (1.000, 0.001, 0.001), b = (−0.005, 1.000, 0.000), c = (−0.001, −0.199, 0.980). Stresses are in GPa, and positive in tension.

| Strain | xx | yy | zz | yz | xz | xy | Energy (meV/atom) | Largest shift (Å) |
| --- | --- | --- | --- | --- | --- | --- | --- | --- |
| +xx | 0.196 | 0.054 | 0.075 | −0.013 | −0.002 | −0.004 | 0.133 | 0.029 |
| −xx | −0.205 | −0.056 | −0.077 | 0.014 | 0.002 | 0.004 | 0.137 | 0.027 |
| +yy | 0.053 | 0.112 | 0.077 | −0.001 | −0.003 | −0.004 | 0.076 | 0.051 |
| −yy | −0.057 | −0.121 | −0.078 | −0.001 | 0.006 | 0.007 | 0.082 | 0.036 |
| +zz | 0.074 | 0.074 | 0.145 | −0.007 | −0.002 | −0.002 | 0.098 | 0.041 |
| −zz | −0.077 | −0.080 | −0.137 | 0.004 | 0.005 | 0.004 | 0.094 | 0.068 |
| +yz | −0.014 | −0.001 | −0.007 | 0.032 | −0.001 | 0.000 | 0.024 | 0.016 |
| −yz | 0.013 | −0.001 | 0.007 | −0.033 | 0.001 | 0.000 | 0.024 | 0.016 |
| +xz | −0.002 | −0.006 | −0.004 | −0.001 | 0.056 | −0.014 | 0.040 | 0.035 |
| −xz | 0.001 | 0.002 | 0.003 | 0.002 | −0.055 | 0.017 | 0.037 | 0.060 |
| +xy | −0.004 | −0.008 | −0.002 | 0.000 | −0.014 | 0.025 | 0.017 | 0.037 |
| −xy | 0.003 | 0.004 | 0.005 | 0.000 | 0.016 | −0.022 | 0.015 | 0.067 |

Each column of the stiffness is the difference between two such stresses over 0.012. So C₁₁ = (0.196 − (−0.205))/0.012 = 33.4 GPa. Making the matrix symmetric and giving it the relaxed structure's symmetry changes no entry by more than 0.2 GPa.

| C (GPa) | xx | yy | zz | yz | xz | xy |
| --- | --- | --- | --- | --- | --- | --- |
| xx | 33.4 | 9.1 | 12.6 | −2.3 | −0.3 | −0.6 |
| yy | 9.1 | 19.4 | 12.9 | 0.0 | −0.7 | −0.9 |
| zz | 12.6 | 12.9 | 23.6 | −1.0 | −0.6 | −0.5 |
| yz | −2.3 | 0.0 | −1.0 | 5.5 | −0.2 | 0.0 |
| xz | −0.3 | −0.7 | −0.6 | −0.2 | 9.2 | −2.5 |
| xy | −0.6 | −0.9 | −0.5 | 0.0 | −2.5 | 3.9 |

Its least eigenvalue is 2.8 GPa, so it resists every strain. Its inverse is the compliance S, and one over the sum of S's upper left nine entries is the static bulk modulus under even pressure, 15.1 GPa.

#### Grüneisen parameters

The force constants were calculated again in each of the twelve strained cells. A mode with eigenvector e and angular frequency ω then has γᵢ = −⟨e|∂D/∂εᵢ|e⟩/(2ω²) = −∂ln ω/∂εᵢ, where D is the dynamical matrix, and its volume parameter is the mean of γ along x, y and z. The optical modes at Γ are these. Modes within 0.005 THz share their mean. No separate long-range electric term is added to the phonons, so the splitting of longitudinal from transverse optical modes is missing at Γ and rough near it.

| Mode | THz | Mostly | γ xx | γ yy | γ zz | γ volume |
| --- | --- | --- | --- | --- | --- | --- |
| 4 | 0.18 | Ag 52% | 0.77 | 44.21 | −48.30 | −1.11 |
| 5 | 0.48 | I 67% | 0.25 | 0.65 | −0.54 | 0.12 |
| 6 | 0.53 | I 75% | 1.34 | 4.16 | 1.74 | 2.41 |
| 7 | 0.57 | I 61% | 0.72 | 1.22 | 2.18 | 1.37 |
| 8 | 0.62 | I 74% | 1.48 | 4.45 | 3.25 | 3.06 |
| 9 | 0.64 | I 69% | 1.53 | 3.55 | 1.82 | 2.30 |
| 10 | 0.70 | I 55% | 0.57 | 0.45 | 1.75 | 0.92 |
| 11 | 0.75 | I 53% | 0.67 | 2.96 | −0.30 | 1.11 |
| 12 | 0.85 | I 57% | 0.43 | 0.23 | 0.19 | 0.28 |
| 13 | 0.96 | I 70% | 0.88 | 2.61 | 1.78 | 1.76 |
| 14 | 1.03 | I 70% | 1.02 | 1.85 | 3.03 | 1.97 |
| 15 | 1.04 | I 84% | 0.04 | 1.14 | 2.14 | 1.11 |
| 16 | 1.08 | I 77% | 1.72 | 3.77 | 2.71 | 2.73 |
| 17 | 1.13 | I 68% | 2.10 | 0.64 | 3.33 | 2.02 |
| 18 | 1.17 | I 69% | 0.64 | −0.19 | 1.59 | 0.68 |
| 19 | 1.24 | I 71% | 0.97 | 1.14 | 1.22 | 1.11 |
| 20 | 1.27 | I 74% | 1.12 | 1.73 | 1.69 | 1.51 |
| 21 | 1.27 | I 69% | 1.33 | 1.26 | 2.12 | 1.57 |
| 22 | 1.33 | I 59% | 1.91 | 1.22 | 3.56 | 2.23 |
| 23 | 1.37 | I 66% | 0.05 | 0.60 | 0.65 | 0.43 |
| 24 | 1.43 | I 82% | 1.84 | 1.85 | 2.93 | 2.20 |
| 25 | 1.44 | I 79% | 1.23 | 1.02 | 2.07 | 1.44 |
| 26 | 1.49 | I 63% | 1.24 | 1.42 | 1.96 | 1.54 |
| 27 | 1.62 | I 89% | 1.07 | 1.26 | 1.32 | 1.22 |
| 28 | 1.72 | I 83% | 1.07 | 1.64 | 2.02 | 1.58 |
| 29 | 1.75 | I 83% | 1.34 | 1.37 | 3.03 | 1.91 |
| 30 | 1.80 | I 97% | 2.27 | 1.02 | 1.14 | 1.47 |
| 31 | 1.91 | I 90% | 1.12 | 1.01 | 0.66 | 0.93 |
| 32 | 1.96 | I 90% | 0.80 | 1.15 | 1.05 | 1.00 |
| 33 | 1.97 | I 96% | 1.12 | 0.98 | 0.53 | 0.88 |
| 34 | 2.04 | I 72% | 0.79 | 0.45 | 1.00 | 0.75 |
| 35 | 2.11 | I 83% | 0.84 | 1.27 | 1.36 | 1.16 |
| 36 | 2.25 | I 87% | −0.14 | −0.07 | 1.10 | 0.30 |
| 37 | 2.27 | I 80% | 0.31 | 0.72 | 0.84 | 0.62 |
| 38 | 2.31 | I 83% | 0.15 | 0.61 | 0.40 | 0.39 |
| 39 | 2.36 | I 81% | 0.66 | 0.77 | 1.07 | 0.83 |
| 40 | 2.40 | I 79% | 1.20 | 0.09 | 1.17 | 0.82 |
| 41 | 2.46 | I 83% | 0.99 | 0.31 | 1.41 | 0.90 |
| 42 | 2.48 | I 84% | 1.85 | 1.65 | 1.66 | 1.72 |
| 43 | 2.60 | I 81% | 0.95 | 0.20 | 1.26 | 0.80 |
| 44 | 2.67 | I 70% | 1.47 | 0.65 | 1.55 | 1.22 |
| 45 | 2.74 | I 75% | 0.71 | 0.45 | 1.37 | 0.84 |
| 46 | 2.92 | I 75% | 0.56 | 0.53 | 1.23 | 0.77 |
| 47 | 2.96 | I 80% | 0.52 | 1.04 | 1.41 | 0.99 |
| 48 | 3.02 | I 67% | 1.03 | 2.43 | 0.72 | 1.40 |
| 49 | 3.07 | I 70% | 1.16 | 1.52 | 0.71 | 1.13 |
| 50 | 3.07 | I 74% | 1.16 | 1.52 | 0.71 | 1.13 |
| 51 | 3.15 | I 84% | 0.90 | 0.61 | 0.79 | 0.77 |
| 52 | 3.27 | I 51% | 0.94 | 0.57 | 0.90 | 0.80 |
| 53 | 3.28 | Mn 49% | 2.66 | 0.64 | 0.56 | 1.29 |
| 54 | 3.32 | I 63% | 1.22 | 1.01 | 0.90 | 1.04 |
| 55 | 3.40 | Mn 69% | 3.69 | 0.75 | 0.31 | 1.58 |
| 56 | 3.49 | I 53% | 0.79 | 0.22 | 0.69 | 0.57 |
| 57 | 3.50 | Sr 55% | 1.61 | 0.96 | 1.14 | 1.24 |
| 58 | 3.57 | Sr 61% | 1.29 | 0.85 | 0.60 | 0.91 |
| 59 | 3.62 | I 54% | 1.61 | 1.13 | 1.41 | 1.38 |
| 60 | 3.69 | I 55% | 1.47 | 1.43 | 1.26 | 1.39 |
| 61 | 3.78 | I 54% | 1.22 | 0.67 | 1.10 | 0.99 |
| 62 | 3.90 | I 49% | 1.55 | 0.85 | 1.13 | 1.17 |
| 63 | 4.00 | I 49% | 1.38 | 0.70 | 1.16 | 1.08 |
| 64 | 4.08 | I 46% | 1.36 | 0.56 | 0.86 | 0.92 |
| 65 | 4.18 | I 40% | 1.15 | 0.55 | 0.91 | 0.87 |
| 66 | 4.28 | Mn 55% | 1.85 | 0.50 | 0.74 | 1.03 |
| 67 | 4.39 | Ag 47% | 0.90 | 0.93 | 0.77 | 0.87 |
| 68 | 4.61 | Mn 66% | 1.63 | 0.18 | 0.08 | 0.63 |
| 69 | 5.11 | I 58% | 0.09 | 0.26 | 0.72 | 0.36 |
| 70 | 5.20 | I 55% | −0.13 | 0.26 | 0.88 | 0.34 |
| 71 | 5.40 | Mn 75% | −0.45 | 0.25 | 1.31 | 0.37 |
| 72 | 5.83 | I 99% | −0.36 | 0.12 | −0.57 | −0.27 |

Over the whole mesh, with the branches numbered by frequency at each wave vector:

| Branch | Range (THz) | Mean γ | Its standard deviation | Heat capacity at 300 K (k) | Mostly |
| --- | --- | --- | --- | --- | --- |
| 1 | 0.08i to 0.66 | 0.92 | 1.20 | 0.968 | I 57% |
| 2 | 0.08 to 0.76 | 0.78 | 0.86 | 0.996 | I 57% |
| 3 | 0.17 to 0.83 | 0.43 | 0.65 | 0.999 | I 58% |
| 4 | 0.25 to 0.87 | 0.77 | 0.60 | 0.999 | I 59% |
| 5 | 0.43 to 0.91 | 1.10 | 0.56 | 0.999 | I 61% |
| 6 | 0.49 to 0.93 | 1.24 | 0.53 | 0.999 | I 63% |
| 7 | 0.54 to 0.95 | 1.20 | 0.58 | 0.999 | I 63% |
| 8 | 0.60 to 0.96 | 1.43 | 0.53 | 0.998 | I 62% |
| 9 | 0.65 to 1.04 | 0.92 | 0.61 | 0.998 | I 60% |
| 10 | 0.69 to 1.09 | 0.90 | 0.42 | 0.998 | I 61% |
| 11 | 0.75 to 1.13 | 1.07 | 0.54 | 0.998 | I 63% |
| 12 | 0.85 to 1.23 | 1.43 | 0.35 | 0.998 | I 71% |
| 13 | 0.89 to 1.26 | 1.45 | 0.38 | 0.997 | I 71% |
| 14 | 0.95 to 1.31 | 1.54 | 0.31 | 0.997 | I 69% |
| 15 | 0.97 to 1.35 | 1.48 | 0.46 | 0.997 | I 71% |
| 16 | 1.01 to 1.39 | 1.43 | 0.34 | 0.997 | I 74% |
| 17 | 1.05 to 1.43 | 1.37 | 0.30 | 0.997 | I 75% |
| 18 | 1.13 to 1.46 | 1.28 | 0.35 | 0.996 | I 70% |
| 19 | 1.20 to 1.49 | 1.25 | 0.34 | 0.996 | I 73% |
| 20 | 1.22 to 1.53 | 1.43 | 0.34 | 0.996 | I 72% |
| 21 | 1.28 to 1.55 | 1.39 | 0.30 | 0.996 | I 74% |
| 22 | 1.31 to 1.59 | 1.36 | 0.26 | 0.995 | I 71% |
| 23 | 1.35 to 1.66 | 1.37 | 0.33 | 0.995 | I 69% |
| 24 | 1.41 to 1.71 | 1.43 | 0.28 | 0.995 | I 72% |
| 25 | 1.44 to 1.75 | 1.24 | 0.32 | 0.994 | I 76% |
| 26 | 1.48 to 1.85 | 1.16 | 0.30 | 0.994 | I 72% |
| 27 | 1.58 to 1.92 | 1.26 | 0.33 | 0.993 | I 82% |
| 28 | 1.66 to 1.96 | 1.36 | 0.39 | 0.993 | I 82% |
| 29 | 1.75 to 2.00 | 1.32 | 0.36 | 0.992 | I 85% |
| 30 | 1.80 to 2.03 | 1.36 | 0.28 | 0.992 | I 89% |
| 31 | 1.91 to 2.09 | 1.01 | 0.13 | 0.991 | I 88% |
| 32 | 1.94 to 2.11 | 0.98 | 0.17 | 0.991 | I 90% |
| 33 | 1.98 to 2.16 | 1.03 | 0.10 | 0.991 | I 89% |
| 34 | 2.04 to 2.22 | 0.89 | 0.23 | 0.990 | I 89% |
| 35 | 2.07 to 2.29 | 0.94 | 0.14 | 0.990 | I 84% |
| 36 | 2.21 to 2.33 | 0.78 | 0.24 | 0.989 | I 87% |
| 37 | 2.26 to 2.35 | 0.80 | 0.27 | 0.989 | I 85% |
| 38 | 2.31 to 2.41 | 1.28 | 0.69 | 0.988 | I 88% |
| 39 | 2.35 to 2.47 | 1.04 | 0.31 | 0.988 | I 86% |
| 40 | 2.40 to 2.50 | 1.04 | 0.26 | 0.987 | I 86% |
| 41 | 2.45 to 2.54 | 0.93 | 0.28 | 0.987 | I 82% |
| 42 | 2.49 to 2.62 | 0.85 | 0.32 | 0.986 | I 77% |
| 43 | 2.56 to 2.72 | 0.73 | 0.08 | 0.985 | I 77% |
| 44 | 2.66 to 2.78 | 0.88 | 0.19 | 0.984 | I 73% |
| 45 | 2.70 to 2.91 | 1.06 | 0.12 | 0.983 | I 62% |
| 46 | 2.84 to 2.96 | 1.00 | 0.09 | 0.982 | I 68% |
| 47 | 2.88 to 3.00 | 1.06 | 0.07 | 0.982 | I 75% |
| 48 | 3.00 to 3.06 | 1.06 | 0.10 | 0.981 | I 67% |
| 49 | 3.03 to 3.10 | 1.04 | 0.11 | 0.980 | I 72% |
| 50 | 3.07 to 3.15 | 1.04 | 0.10 | 0.980 | I 73% |
| 51 | 3.10 to 3.25 | 1.02 | 0.14 | 0.979 | I 71% |
| 52 | 3.21 to 3.35 | 1.04 | 0.16 | 0.977 | I 66% |
| 53 | 3.28 to 3.44 | 1.04 | 0.22 | 0.976 | I 58% |
| 54 | 3.30 to 3.47 | 1.15 | 0.23 | 0.976 | I 55% |
| 55 | 3.35 to 3.54 | 1.15 | 0.17 | 0.975 | I 51% |
| 56 | 3.45 to 3.58 | 1.03 | 0.12 | 0.974 | I 59% |
| 57 | 3.49 to 3.68 | 1.06 | 0.13 | 0.973 | I 56% |
| 58 | 3.53 to 3.73 | 1.08 | 0.13 | 0.973 | I 55% |
| 59 | 3.56 to 3.79 | 1.14 | 0.13 | 0.972 | I 53% |
| 60 | 3.61 to 3.82 | 1.13 | 0.10 | 0.971 | I 52% |
| 61 | 3.77 to 3.91 | 1.01 | 0.11 | 0.969 | I 54% |
| 62 | 3.88 to 4.03 | 1.27 | 0.14 | 0.967 | I 48% |
| 63 | 3.96 to 4.11 | 1.18 | 0.08 | 0.966 | I 46% |
| 64 | 4.00 to 4.14 | 1.09 | 0.13 | 0.965 | I 37% |
| 65 | 4.07 to 4.30 | 1.03 | 0.08 | 0.964 | I 35% |
| 66 | 4.15 to 4.41 | 1.01 | 0.06 | 0.962 | Sr 35% |
| 67 | 4.30 to 4.44 | 0.92 | 0.06 | 0.960 | I 36% |
| 68 | 4.41 to 4.61 | 0.83 | 0.10 | 0.958 | Mn 34% |
| 69 | 5.00 to 5.11 | 0.45 | 0.08 | 0.948 | Mn 54% |
| 70 | 5.05 to 5.22 | 0.24 | 0.08 | 0.946 | I 71% |
| 71 | 5.21 to 5.42 | 0.37 | 0.02 | 0.942 | Mn 75% |
| 72 | 5.77 to 5.83 | −0.30 | 0.02 | 0.931 | I 99% |

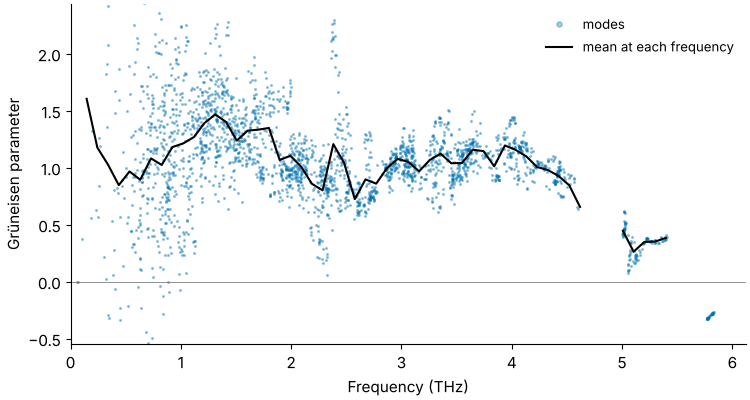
The volume Grüneisen parameters of 2,500 modes of S3 picked at random from the mesh, of which 14 lie outside the plot. A positive one softens as the crystal swells. Modes with a negative one hold 2.3% of the heat capacity at 300 K.

#### Expansion to first order

Warming at a fixed cell builds up a thermal pressure, positive in compression, whose slope with temperature is Σ c·γᵢ/V over the modes, where c is a mode's heat capacity. Letting the cell yield turns that into α = S·Σ c·γ/V. At 300 K, Cv = 2.9506 k per atom and V = 35.911 Å³ per atom, so Cv/V = 1.1344 MPa/K.

| Direction | γ, weighted by heat capacity | Thermal pressure's slope (MPa/K) | α (10⁻⁶/K) |
| --- | --- | --- | --- |
| xx | 1.252 | 1.421 | 31.33 |
| yy | 1.110 | 1.259 | 51.25 |
| zz | 0.815 | 0.925 | −6.03 |
| yz | 0.057 | 0.064 | 22.54 |
| xz | −0.170 | −0.193 | −26.38 |
| xy | −0.130 | −0.147 | −37.94 |

The first three add up to a volume coefficient of 76.6×10⁻⁶/K, and the shears are engineering strains. The tensor's principal values are −10.7, 20.8, 66.5×10⁻⁶/K. Zero-point motion alone swells the static cell by 0.40% in volume. The heat capacity at constant pressure adds T·V·α·C·α, which is 0.0902 k per atom at 300 K.

| T (K) | γ = αBV/Cv | α along a (10⁻⁶/K) | along b | along c | α volume | Volume over the static one (%) | Cp (J/(K mol of atoms)) |
| --- | --- | --- | --- | --- | --- | --- | --- |
| 30 | 1.173 | 14.74 | 41.90 | −20.97 | 37.33 | 0.446 | 10.392 |
| 40 | 1.128 | 18.82 | 44.38 | −17.76 | 47.20 | 0.489 | 13.676 |
| 50 | 1.099 | 21.90 | 46.15 | −15.45 | 54.40 | 0.540 | 16.195 |
| 75 | 1.060 | 26.37 | 48.68 | −12.08 | 64.83 | 0.691 | 20.062 |
| 100 | 1.042 | 28.45 | 49.85 | −10.46 | 69.73 | 0.860 | 22.014 |
| 125 | 1.032 | 29.53 | 50.46 | −9.59 | 72.32 | 1.038 | 23.102 |
| 150 | 1.027 | 30.15 | 50.82 | −9.08 | 73.82 | 1.220 | 23.771 |
| 200 | 1.021 | 30.79 | 51.18 | −8.54 | 75.39 | 1.594 | 24.541 |
| 250 | 1.018 | 31.10 | 51.36 | −8.28 | 76.14 | 1.973 | 24.980 |
| 300 | 1.016 | 31.27 | 51.46 | −8.14 | 76.55 | 2.355 | 25.282 |
| 350 | 1.015 | 31.37 | 51.52 | −8.05 | 76.81 | 2.738 | 25.516 |
| 400 | 1.015 | 31.44 | 51.55 | −8.00 | 76.97 | 3.123 | 25.714 |
| 450 | 1.014 | 31.48 | 51.58 | −7.96 | 77.08 | 3.508 | 25.890 |

Under 30 K the mesh is too coarse for the few modes that count. By 500 K the strain from warming has passed 1.7% in the mean or 3% in one direction, and a theory of first order gives no value.

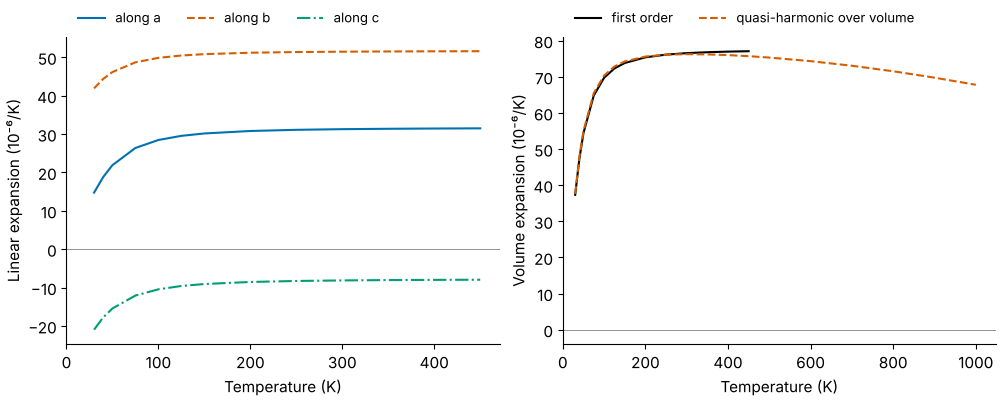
The coefficients of thermal expansion of S3, along the conventional cell's axes to first order (left) and of its volume (right). The first-order curves end before the strain from warming passes 1.7% in the mean or 3% in one direction. The quasi-harmonic curve ends where its least free energy leaves the volumes in the fit, or at 1,000 K.

#### The quasi-harmonic approximation over volume

At each of these volumes the cell's shape and the atoms were relaxed in the static potential, and the phonons were calculated again. Energies are in meV per atom, the static one being measured from the static minimum.

| Change (%) | Volume (Å³/atom) | Static energy | Static pressure (GPa) | Lowest mode (THz) | Mean (THz) | Phonons' free energy at 0 K | 300 K | 600 K | 900 K | In the fit |
| --- | --- | --- | --- | --- | --- | --- | --- | --- | --- | --- |
| −3.5 | 34.655 | 2.29 | 0.615 | 0.03i | 2.524 | 15.66 | −82.55 | −273.61 | −505.02 | yes |
| −2.0 | 35.193 | 0.72 | 0.328 | 0.04i | 2.484 | 15.41 | −84.06 | −276.59 | −509.48 | yes |
| −1.0 | 35.552 | 0.17 | 0.157 | 0.06i | 2.459 | 15.26 | −84.99 | −278.43 | −512.22 | yes |
| 0.0 | 35.911 | 0.00 | 0.000 | 0.06i | 2.437 | 15.12 | −85.69 | −279.77 | −514.19 | yes |
| 1.0 | 36.271 | 0.16 | −0.145 | 0.06i | 2.416 | 14.99 | −86.43 | −281.23 | −516.38 | yes |
| 2.0 | 36.630 | 0.64 | −0.277 | 0.05i | 2.395 | 14.86 | −87.20 | −282.74 | −518.63 | yes |
| 3.5 | 37.168 | 1.88 | −0.454 | 0.05i | 2.365 | 14.67 | −88.26 | −284.83 | −521.74 | yes |
| 5.0 | 37.707 | 3.67 | −0.606 | 0.04i | 2.339 | 14.51 | −89.39 | −287.13 | −525.25 | yes |
| 7.0 | 38.425 | 6.77 | −0.771 | 0.02i | 2.309 | 14.32 | −90.51 | −289.35 | −528.57 | yes |
| 9.5 | 39.323 | 11.53 | −0.919 | 0.00 | 2.277 | 14.13 | −91.89 | −292.09 | −532.66 | yes |

Modes that are imaginary or under 0.1 THz are left out of the sums, and take their entropy with them. So the fit uses the longest run of volumes round the static one in which a real lowest mode keeps a third of its frequency, the share that is left out changes by under 0.05%, the cell relaxed, and the results lie on smooth curves.

The static energy is fitted by a third-order Birch–Murnaghan curve, which gives the calculated pressures within 0.02 GPa, and the phonons' free energy by a parabola, which misses it at 300 K by at most 0.134 meV per atom. Their sum F is least at the equilibrium volume. There B = V·∂²F/∂V², α = (∂s/∂V)/B with s the entropy, and Cp = Cv + T·V·B·α².

| T (K) | Volume (Å³/atom) | B (GPa) | α volume (10⁻⁶/K) | The same to first order | Cp (J/(K mol of atoms)) |
| --- | --- | --- | --- | --- | --- |
| 0 | 36.0527 | 15.0 | 0.0 | 0.0 | 0.000 |
| 50 | 36.1041 | 14.9 | 55.0 | 54.4 | 16.224 |
| 75 | 36.1589 | 14.8 | 65.5 | 64.8 | 20.067 |
| 100 | 36.2208 | 14.7 | 70.3 | 69.7 | 21.995 |
| 125 | 36.2862 | 14.6 | 72.9 | 72.3 | 23.059 |
| 150 | 36.3527 | 14.5 | 74.3 | 73.8 | 23.705 |
| 200 | 36.4892 | 14.3 | 75.6 | 75.4 | 24.429 |
| 250 | 36.6281 | 14.1 | 76.1 | 76.1 | 24.823 |
| 300 | 36.7682 | 13.9 | 76.3 | 76.6 | 25.077 |
| 350 | 36.9082 | 13.7 | 76.2 | 76.8 | 25.262 |
| 400 | 37.0495 | 13.5 | 76.0 | 77.0 | 25.407 |
| 450 | 37.1907 | 13.3 | 75.7 | 77.1 | 25.527 |
| 500 | 37.3307 | 13.2 | 75.3 | none | 25.630 |
| 600 | 37.6120 | 12.9 | 74.3 | none | 25.802 |
| 700 | 37.8898 | 12.7 | 73.1 | none | 25.940 |
| 800 | 38.1652 | 12.5 | 71.5 | none | 26.052 |
| 900 | 38.4348 | 12.4 | 69.8 | none | 26.141 |
| 1000 | 38.7009 | 12.3 | 67.8 | none | 26.211 |

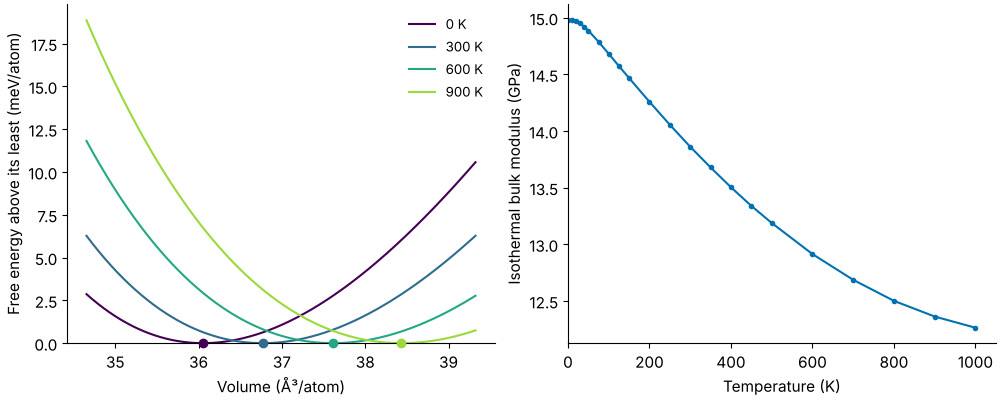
The fitted quasi-harmonic free energy of S3 against volume, each curve measured from its own lowest value, with a dot on each minimum that lies inside the range (left). The bulk modulus is the curvature at the minimum (right).

#### Error bars

The first-order calculation was repeated with a supercell of 96 atoms, a mesh of 14×6×4 and strains of ±1.0%. Its lowest mode is 0.31i THz. At 300 K the two runs give the following.

| Run | α along a (10⁻⁶/K) | along b | along c | α volume | γ = αBV/Cv | Static B (GPa) | Cp (J/(K mol of atoms)) | Entropy (J/(K mol of atoms)) |
| --- | --- | --- | --- | --- | --- | --- | --- | --- |
| Main | 31.27 | 51.46 | −8.14 | 76.55 | 1.02 | 15.06 | 25.28 | 52.91 |
| Repeated | 31.49 | 41.21 | 5.28 | 81.60 | 1.09 | 15.09 | 25.21 | 52.80 |

The fit over volume was repeated without an outer volume.

| Fit | B (GPa) | α volume (10⁻⁶/K) |
| --- | --- | --- |
| All volumes | 13.86 | 76.26 |
| Without the smallest | 13.73 | 75.86 |
| Without the largest | 14.01 | 75.34 |

| Value | Source | Arithmetic | Change |
| --- | --- | --- | --- |
| Volume expansion, first order (10⁻⁶/K) | supercell, mesh and strain | 81.60 − 76.55 | 5.05 |
| Volume expansion, first order (10⁻⁶/K) | the two theories | 76.26 − 76.55 | −0.29 |
| Volume expansion, quasi-harmonic over volume (10⁻⁶/K) | the two theories | 76.55 − 76.26 | 0.29 |
| Volume expansion, quasi-harmonic over volume (10⁻⁶/K) | the fit's range | 75.34 − 76.26 | −0.92 |
| Grüneisen parameter, αBV/Cv | supercell, mesh and strain | 1.09 − 1.02 | 0.07 |
| Grüneisen parameter, αBV/Cv | the two theories | −0.29 × 0.0133, which is BV/Cv in 10⁶ K | 0.00 |
| Cp (J/(K mol of atoms)) | supercell, mesh and strain | 25.21 − 25.28 | −0.07 |
| Cp (J/(K mol of atoms)) | the expansion's bar | 2 × 5.06/97.95 × 0.75, which is Cp − Cv; 97.95 is the sum of the principal expansions without their signs | 0.08 |
| Vibrational entropy (J/(K mol of atoms)) | supercell, mesh and strain | 52.80 − 52.91 | −0.11 |
| Static bulk modulus (GPa) | supercell, mesh and strain | 15.09 − 15.06 | 0.03 |
| Bulk modulus, quasi-harmonic over volume (GPa) | the fit's range | 14.01 − 13.86 | 0.15 |

A value's bar is the root of the sum of the squares of its changes, and at least one in the last place that is printed.

### The polymorph's values

| At 300 K | Value | Error bar | The bar covers |
| --- | --- | --- | --- |
| Volume expansion, first order (10⁻⁶/K) | 76.6 | ±5.1 | supercell, mesh and strain; the two theories |
| Volume expansion, quasi-harmonic over volume (10⁻⁶/K) | 76.3 | ±1.0 | the two theories; the fit's range |
| Grüneisen parameter, αBV/Cv | 1.02 | ±0.07 | supercell, mesh and strain; the two theories |
| Cp (J/(K mol of atoms)) | 25.28 | ±0.11 | supercell, mesh and strain; the expansion's bar |
| Vibrational entropy (J/(K mol of atoms)) | 52.91 | ±0.11 | supercell, mesh and strain |
| Static bulk modulus (GPa) | 15.1 | ±0.1 | supercell, mesh and strain |
| Bulk modulus, quasi-harmonic over volume (GPa) | 13.9 | ±0.1 | the fit's range |
| Cp (J/(g K)) | 0.221 | ±0.001 | supercell, mesh and strain; the expansion's bar |
| Debye temperature of the hot limit, from the mean square frequency (K) | 171 | not calculated | nothing |

The linear expansion of S3 at 300 K, to first order and in 10⁻⁶/K, is:

| Run | Along a | Along b | Along c | Least principal value | Middle | Greatest |
| --- | --- | --- | --- | --- | --- | --- |
| Main | 31.3 | 51.5 | −8.1 | −10.7 | 20.8 | 66.5 |
| Repeated with other settings | 31.5 | 41.2 | 5.3 | 3.9 | 32.1 | 45.6 |

As a test, six supercells were drawn from the harmonic phonons' own distribution of displacements, with zero-point motion. This is the rms force that the harmonic constants miss in them, as a share of the whole, at the first of 100, 300 and 600 K where it passes 40%. A large share need not shift an element's mean frequency much.

| T (K) | All atoms of S3 | Mn | Sr | Ag | I |
| --- | --- | --- | --- | --- | --- |
| 300 | 43% | 38% | 31% | 60% | 38% |

No bar covers anharmonicity beyond the quasi-harmonic level or the functional's error. With the force constants interpolated between the supercell's own wave vectors, S3 has imaginary modes down to 0.09i THz, which are left out of any sum that meets them. At q = (−1/44, 3/44, −3/22) in the conventional cell's reciprocal axes, interpolation gives 0.09i THz, and a supercell that holds that wave vector gives 0.09 THz. So that mode is an artefact of the interpolation. The potential has no spins, so magnetic order, its heat capacity and its coupling to the lattice are left out. In S3 43% of the rms force at 300 K isn't harmonic, so its values at that temperature and above are rough. No separate long-range electric term is added to the phonons, so the splitting of longitudinal from transverse optical modes is missing at Γ and rough near it. Values above room temperature assume that the phase survives.

## Thermal conductivity of the lattice of polymorph S3

The phonons here are calculated in the learned interatomic potential that was used for the structure search.

Phonons carry heat in two ways. Each mode travels as a particle until it is scattered, which gives κ = Σ c·v·v·τ/V from its heat capacity c, group velocity v and lifetime τ. Where branches lie closer together than their widths, heat also passes between them like a wave. That second part, the coherence, comes from the terms of the Green–Kubo formula that join two different branches at one wave vector, each weighted by a Lorentzian of their difference in frequency with the sum of their widths. It is negligible in simple crystals, but its share grows with temperature, and it can dominate in large or soft cells. Both need the modes' widths, and so the cubic part of the energy.

### Polymorph S3

The structure (24 atoms in the primitive cell) is at rest in the potential, and its harmonic constants come from a supercell of 192 atoms.

#### How anharmonic it is

Six supercells were drawn at each temperature from the harmonic phonons' own distribution of displacements, with zero-point motion and without modes under 0.3 THz. The measure is the rms of the force that the harmonic constants miss, over the rms of the whole force. Perturbation theory is taken here to be rough where that passes 0.4.

| T (K) | All atoms | Mn | Sr | Ag | I |
| --- | --- | --- | --- | --- | --- |
| 100 | 0.250 | 0.219 | 0.209 | 0.387 | 0.223 |
| 300 | 0.431 | 0.378 | 0.305 | 0.600 | 0.380 |
| 600 | 0.610 | 0.517 | 0.494 | 0.813 | 0.524 |

#### Third-order force constants

Each atom of the primitive cell was moved by ±0.03 Å along each axis, together with each atom within 6.59 Å of it, in a supercell of 96 atoms. That took 26,856 supercells. From the force F on a third atom, Φ = −[F(+,+) − F(+,−) − F(−,+) + F(−,−)]/(4h²), where h is the step. The constants were kept for the 12,144 ordered sets of three atoms, the first in the primitive cell, that all lie within that range of one another. They should not depend on the order of the three, and averaging over the orders changed them by 2.72%. They should also sum to zero over any one atom, since moving the whole crystal costs nothing. The cut-off breaks that rule slightly, and restoring it changed them by 2.18%.

#### Widths

A mode decays into two others, or merges with one, at a rate given by the golden rule, and its width is that rate over 2π. The sum runs over a mesh of 252 wave vectors, of which 128 are distinct, with tetrahedra for the conservation of energy. Natural isotopes add a width that doesn't depend on temperature. Widths here are full widths in THz, and a lifetime is τ = 1/(2π × width). These are the optical modes at Γ. The rule fails for a mode that is wider than its frequency, and overstates the isotopes' width in a flat branch. No separate long-range electric term is added to the phonons, so the splitting of longitudinal from transverse optical modes is missing at Γ and rough near it.

| Mode | THz | Width at 100 K | 300 K | 600 K | From isotopes | Lifetime at 300 K (ps) |
| --- | --- | --- | --- | --- | --- | --- |
| 4 | 0.18 | 0.1214 | overdamped | overdamped | 0.0000 | overdamped |
| 5 | 0.48 | 0.0180 | 0.0551 | 0.1104 | 0.0000 | 2.89 |
| 6 | 0.53 | 0.0214 | 0.0655 | 0.1313 | 0.0000 | 2.43 |
| 7 | 0.57 | 0.0346 | 0.1057 | 0.2118 | 0.0000 | 1.51 |
| 8 | 0.62 | 0.0244 | 0.0747 | 0.1498 | 0.0000 | 2.13 |
| 9 | 0.64 | 0.0377 | 0.1155 | 0.2315 | 0.0000 | 1.38 |
| 10 | 0.70 | 0.0277 | 0.0865 | 0.1737 | 0.0000 | 1.84 |
| 11 | 0.75 | 0.0534 | 0.1641 | 0.3290 | 0.0000 | 0.970 |
| 12 | 0.85 | 0.0258 | 0.0844 | 0.1702 | 0.0001 | 1.88 |
| 13 | 0.96 | 0.0315 | 0.0992 | 0.1994 | 0.0000 | 1.60 |
| 14 | 1.03 | 0.0445 | 0.1370 | 0.2747 | 0.0000 | 1.16 |
| 15 | 1.04 | 0.0209 | 0.0647 | 0.1297 | 0.0000 | 2.46 |
| 16 | 1.08 | 0.0269 | 0.0856 | 0.1722 | 0.0000 | 1.86 |
| 17 | 1.13 | 0.0441 | 0.1360 | 0.2727 | 0.0000 | 1.17 |
| 18 | 1.17 | 0.0507 | 0.1570 | 0.3150 | 0.0000 | 1.01 |
| 19 | 1.24 | 0.0351 | 0.1099 | 0.2207 | 0.0000 | 1.45 |
| 20 | 1.27 | 0.0357 | 0.1115 | 0.2240 | 0.0000 | 1.43 |
| 21 | 1.27 | 0.0380 | 0.1207 | 0.2428 | 0.0000 | 1.32 |
| 22 | 1.33 | 0.0474 | 0.1475 | 0.2961 | 0.0000 | 1.08 |
| 23 | 1.37 | 0.0313 | 0.0990 | 0.1990 | 0.0000 | 1.61 |
| 24 | 1.43 | 0.0661 | 0.2058 | 0.4130 | 0.0000 | 0.773 |
| 25 | 1.44 | 0.0328 | 0.1062 | 0.2142 | 0.0000 | 1.50 |
| 26 | 1.49 | 0.0827 | 0.2600 | 0.5223 | 0.0001 | 0.612 |
| 27 | 1.62 | 0.0280 | 0.0878 | 0.1764 | 0.0000 | 1.81 |
| 28 | 1.72 | 0.0388 | 0.1206 | 0.2420 | 0.0000 | 1.32 |
| 29 | 1.75 | 0.0424 | 0.1301 | 0.2608 | 0.0000 | 1.22 |
| 30 | 1.80 | 0.0430 | 0.1422 | 0.2872 | 0.0000 | 1.12 |
| 31 | 1.91 | 0.0582 | 0.1898 | 0.3829 | 0.0000 | 0.838 |
| 32 | 1.96 | 0.0446 | 0.1404 | 0.2822 | 0.0000 | 1.13 |
| 33 | 1.97 | 0.0472 | 0.1571 | 0.3176 | 0.0000 | 1.01 |
| 34 | 2.04 | 0.0834 | 0.2578 | 0.5172 | 0.0000 | 0.617 |
| 35 | 2.11 | 0.0649 | 0.1987 | 0.3983 | 0.0000 | 0.801 |
| 36 | 2.25 | 0.1447 | 0.4375 | 0.8757 | 0.0000 | 0.364 |
| 37 | 2.27 | 0.1159 | 0.3502 | 0.7010 | 0.0001 | 0.454 |
| 38 | 2.31 | 0.2445 | 0.7420 | 1.4858 | 0.0000 | 0.214 |
| 39 | 2.36 | 0.0847 | 0.2596 | 0.5204 | 0.0000 | 0.613 |
| 40 | 2.40 | 0.1771 | 0.5379 | 1.0772 | 0.0000 | 0.296 |
| 41 | 2.46 | 0.1340 | 0.4052 | 0.8110 | 0.0000 | 0.393 |
| 42 | 2.48 | 0.1343 | 0.4045 | 0.8093 | 0.0000 | 0.393 |
| 43 | 2.60 | 0.0900 | 0.2720 | 0.5444 | 0.0001 | 0.585 |
| 44 | 2.67 | 0.1729 | 0.5229 | 1.0468 | 0.0003 | 0.304 |
| 45 | 2.74 | 0.1052 | 0.3240 | 0.6497 | 0.0001 | 0.491 |
| 46 | 2.92 | 0.1079 | 0.3274 | 0.6555 | 0.0001 | 0.486 |
| 47 | 2.96 | 0.1043 | 0.3138 | 0.6279 | 0.0000 | 0.507 |
| 48 | 3.02 | 0.2322 | 0.6936 | 1.3868 | 0.0004 | 0.229 |
| 49 | 3.07 | 0.2589 | 0.7690 | 1.5366 | 0.0002 | 0.207 |
| 50 | 3.07 | 0.1451 | 0.4330 | 0.8657 | 0.0001 | 0.367 |
| 51 | 3.15 | 0.0948 | 0.2875 | 0.5757 | 0.0000 | 0.554 |
| 52 | 3.27 | 0.1457 | 0.4441 | 0.8897 | 0.0004 | 0.358 |
| 53 | 3.28 | 0.1341 | 0.4145 | 0.8317 | 0.0001 | 0.384 |
| 54 | 3.32 | 0.1300 | 0.3906 | 0.7813 | 0.0002 | 0.407 |
| 55 | 3.40 | 0.1088 | 0.3307 | 0.6624 | 0.0000 | 0.481 |
| 56 | 3.49 | 0.1839 | 0.5492 | 1.0981 | 0.0002 | 0.290 |
| 57 | 3.50 | 0.0669 | 0.1968 | 0.3928 | 0.0007 | 0.806 |
| 58 | 3.57 | 0.0923 | 0.2705 | 0.5399 | 0.0008 | 0.587 |
| 59 | 3.62 | 0.0880 | 0.2572 | 0.5132 | 0.0002 | 0.618 |
| 60 | 3.69 | 0.1125 | 0.3284 | 0.6551 | 0.0005 | 0.484 |
| 61 | 3.78 | 0.1604 | 0.4684 | 0.9343 | 0.0002 | 0.340 |
| 62 | 3.90 | 0.1216 | 0.3505 | 0.6982 | 0.0006 | 0.453 |
| 63 | 4.00 | 0.1657 | 0.4769 | 0.9498 | 0.0014 | 0.333 |
| 64 | 4.08 | 0.0925 | 0.2659 | 0.5296 | 0.0012 | 0.596 |
| 65 | 4.18 | 0.1403 | 0.4048 | 0.8064 | 0.0002 | 0.393 |
| 66 | 4.28 | 0.1508 | 0.4345 | 0.8656 | 0.0001 | 0.366 |
| 67 | 4.39 | 0.1111 | 0.3154 | 0.6274 | 0.0061 | 0.495 |
| 68 | 4.61 | 0.1390 | 0.3925 | 0.7802 | 0.0000 | 0.406 |
| 69 | 5.11 | 0.0786 | 0.2183 | 0.4333 | 0.0000 | 0.729 |
| 70 | 5.20 | 0.1095 | 0.3020 | 0.5989 | 0.0000 | 0.527 |
| 71 | 5.40 | 0.1135 | 0.3100 | 0.6140 | 0.0000 | 0.513 |
| 72 | 5.83 | 0.0030 | 0.0083 | 0.0165 | 0.0000 | 19.1 |

Over the whole mesh at 300 K, with the branches numbered by frequency and the means weighted by heat capacity:

| Branch | Mean THz | Heat capacity (kJ/(m³ K)) | Mean speed (km/s) | Mean width (THz) | Particle conductivity (mW/(m K)) |
| --- | --- | --- | --- | --- | --- |
| 1 | 0.47 | 15.4 | 0.545 | 0.1624 | 2.9 |
| 2 | 0.54 | 15.9 | 0.562 | 0.1396 | 4.5 |
| 3 | 0.62 | 15.9 | 0.538 | 0.1280 | 3.3 |
| 4 | 0.67 | 16.0 | 0.482 | 0.1105 | 3.2 |
| 5 | 0.71 | 16.0 | 0.422 | 0.0959 | 2.2 |
| 6 | 0.76 | 16.0 | 0.402 | 0.1005 | 2.3 |
| 7 | 0.80 | 16.0 | 0.377 | 0.0947 | 2.0 |
| 8 | 0.83 | 16.0 | 0.339 | 0.0946 | 1.6 |
| 9 | 0.88 | 16.0 | 0.362 | 0.0954 | 1.6 |
| 10 | 0.93 | 16.0 | 0.337 | 0.0935 | 1.4 |
| 11 | 0.98 | 16.0 | 0.353 | 0.0942 | 1.6 |
| 12 | 1.04 | 16.0 | 0.364 | 0.1039 | 1.4 |
| 13 | 1.08 | 16.0 | 0.340 | 0.1138 | 1.1 |
| 14 | 1.12 | 16.0 | 0.348 | 0.1188 | 1.1 |
| 15 | 1.16 | 16.0 | 0.338 | 0.1216 | 1.0 |
| 16 | 1.21 | 16.0 | 0.346 | 0.1126 | 1.1 |
| 17 | 1.25 | 16.0 | 0.344 | 0.1186 | 1.1 |
| 18 | 1.30 | 16.0 | 0.306 | 0.1336 | 0.9 |
| 19 | 1.35 | 16.0 | 0.292 | 0.1546 | 0.7 |
| 20 | 1.39 | 16.0 | 0.293 | 0.1756 | 0.6 |
| 21 | 1.43 | 15.9 | 0.266 | 0.1728 | 0.5 |
| 22 | 1.47 | 15.9 | 0.278 | 0.1900 | 0.5 |
| 23 | 1.52 | 15.9 | 0.278 | 0.1975 | 0.5 |
| 24 | 1.57 | 15.9 | 0.271 | 0.2021 | 0.4 |
| 25 | 1.62 | 15.9 | 0.284 | 0.1548 | 0.7 |
| 26 | 1.68 | 15.9 | 0.326 | 0.1960 | 0.8 |
| 27 | 1.76 | 15.9 | 0.314 | 0.1379 | 0.8 |
| 28 | 1.82 | 15.9 | 0.267 | 0.1459 | 0.7 |
| 29 | 1.90 | 15.9 | 0.243 | 0.1548 | 0.5 |
| 30 | 1.94 | 15.9 | 0.203 | 0.1718 | 0.3 |
| 31 | 2.01 | 15.9 | 0.217 | 0.1650 | 0.4 |
| 32 | 2.05 | 15.9 | 0.221 | 0.1525 | 0.3 |
| 33 | 2.08 | 15.9 | 0.200 | 0.1529 | 0.3 |
| 34 | 2.14 | 15.9 | 0.241 | 0.1777 | 0.5 |
| 35 | 2.20 | 15.9 | 0.278 | 0.1630 | 0.7 |
| 36 | 2.27 | 15.8 | 0.184 | 0.1815 | 0.2 |
| 37 | 2.30 | 15.8 | 0.183 | 0.2267 | 0.2 |
| 38 | 2.36 | 15.8 | 0.159 | 0.2999 | 0.1 |
| 39 | 2.41 | 15.8 | 0.183 | 0.2389 | 0.2 |
| 40 | 2.45 | 15.8 | 0.159 | 0.2545 | 0.1 |
| 41 | 2.50 | 15.8 | 0.146 | 0.2651 | 0.1 |
| 42 | 2.57 | 15.8 | 0.158 | 0.4081 | 0.1 |
| 43 | 2.64 | 15.8 | 0.179 | 0.3332 | 0.1 |
| 44 | 2.72 | 15.8 | 0.143 | 0.4946 | 0.0 |
| 45 | 2.80 | 15.8 | 0.202 | 0.4948 | 0.1 |
| 46 | 2.90 | 15.7 | 0.147 | 0.5353 | 0.0 |
| 47 | 2.95 | 15.7 | 0.163 | 0.5821 | 0.1 |
| 48 | 3.02 | 15.7 | 0.114 | 0.8811 | 0.0 |
| 49 | 3.06 | 15.7 | 0.124 | 0.6491 | 0.0 |
| 50 | 3.10 | 15.7 | 0.140 | 0.4029 | 0.1 |
| 51 | 3.16 | 15.7 | 0.237 | 0.3970 | 0.2 |
| 52 | 3.27 | 15.7 | 0.237 | 0.3385 | 0.2 |
| 53 | 3.34 | 15.6 | 0.190 | 0.3659 | 0.1 |
| 54 | 3.39 | 15.6 | 0.285 | 0.3485 | 0.4 |
| 55 | 3.45 | 15.6 | 0.243 | 0.3468 | 0.3 |
| 56 | 3.51 | 15.6 | 0.190 | 0.3858 | 0.2 |
| 57 | 3.56 | 15.6 | 0.287 | 0.3176 | 0.4 |
| 58 | 3.60 | 15.6 | 0.291 | 0.3081 | 0.4 |
| 59 | 3.66 | 15.6 | 0.332 | 0.3941 | 0.4 |
| 60 | 3.70 | 15.6 | 0.269 | 0.3695 | 0.4 |
| 61 | 3.85 | 15.5 | 0.277 | 0.5142 | 0.3 |
| 62 | 3.96 | 15.5 | 0.212 | 0.5681 | 0.1 |
| 63 | 4.03 | 15.5 | 0.176 | 0.5514 | 0.1 |
| 64 | 4.08 | 15.5 | 0.217 | 0.3829 | 0.2 |
| 65 | 4.17 | 15.4 | 0.310 | 0.4130 | 0.3 |
| 66 | 4.26 | 15.4 | 0.392 | 0.3678 | 0.4 |
| 67 | 4.40 | 15.4 | 0.262 | 0.3553 | 0.3 |
| 68 | 4.50 | 15.3 | 0.357 | 0.3768 | 0.3 |
| 69 | 5.04 | 15.2 | 0.105 | 0.2497 | 0.1 |
| 70 | 5.12 | 15.2 | 0.149 | 0.1747 | 0.1 |
| 71 | 5.29 | 15.1 | 0.178 | 0.3876 | 0.1 |
| 72 | 5.80 | 14.9 | 0.057 | 0.0075 | 0.4 |

The heat capacity comes to 1.13 MJ/(m³ K), and the last column to 0.0505 W/(m K). The mean mode moves at 0.27 km/s and has a width of 0.26 THz, against a mean spacing between branches of 5.83/72 = 0.081 THz. Weighted by the particle conductivity, the median speed is 0.58 km/s, the median lifetime 1.5 ps and the median mean free path 0.77 nm.

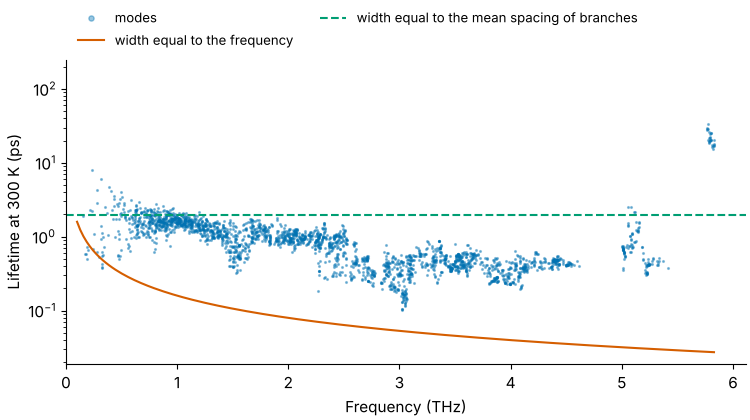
The lifetimes at 300 K of 2,500 modes of S3, picked at random from the mesh's distinct wave vectors. Modes below the dashed line overlap their neighbours, as do some above it where branches crowd. Below the solid line a mode would hardly oscillate, and 9 of those drawn lie there.

#### The conductivity

Conductivities are in W/(m K). x, y and z are the Cartesian axes in which the conventional cell's unit vectors are a = (1.000, 0.001, 0.001), b = (−0.005, 1.000, 0.000), c = (−0.001, −0.199, 0.980).

| T (K) | xx | yy | zz | yz | xz | xy | Mean as particles | Mean between branches | Mean in total | Width ÷ frequency, capped at 100%, mean by heat capacity |
| --- | --- | --- | --- | --- | --- | --- | --- | --- | --- | --- |
| 50 | 0.745 | 0.123 | 0.164 | −0.001 | −0.004 | 0.002 | 0.287 | 0.057 | 0.344 | 2.0% |
| 100 | 0.484 | 0.105 | 0.155 | −0.006 | −0.003 | −0.002 | 0.149 | 0.100 | 0.248 | 4.1% |
| 150 | 0.391 | 0.105 | 0.161 | −0.008 | −0.004 | −0.003 | 0.100 | 0.119 | 0.219 | 6.1% |
| 200 | 0.341 | 0.107 | 0.167 | −0.009 | −0.004 | −0.004 | 0.076 | 0.130 | 0.205 | 8.1% |
| 300 | 0.289 | 0.114 | 0.178 | −0.011 | −0.005 | −0.004 | 0.051 | 0.143 | 0.194 | 12.0% |
| 400 | 0.262 | 0.120 | 0.186 | −0.012 | −0.006 | −0.004 | 0.038 | 0.152 | 0.190 | 15.9% |
| 500 | 0.246 | 0.126 | 0.192 | −0.013 | −0.007 | −0.004 | 0.030 | 0.158 | 0.188 | 19.7% |
| 600 | 0.235 | 0.131 | 0.197 | −0.014 | −0.007 | −0.004 | 0.025 | 0.162 | 0.187 | 23.6% |
| 750 | 0.223 | 0.137 | 0.201 | −0.014 | −0.008 | −0.004 | 0.020 | 0.167 | 0.187 | 29.2% |
| 900 | 0.214 | 0.142 | 0.204 | −0.015 | −0.009 | −0.004 | 0.017 | 0.170 | 0.187 | 34.7% |

At 300 K the principal values are 0.112, 0.180 and 0.289, and the terms between branches give 74% of the mean. From 300 to 600 K the mean goes as T to the power −0.05, where particles with a classical heat capacity would give −1. The value at 50 K hangs on few modes, and is the least sure.

With the heat capacity C, the mean conductivity gives the diffusivity κ/C, which sets how fast a change of temperature spreads, and the effusivity √(κC), which sets how much heat a surface takes up.

| T (K) | κ (W/(m K)) | C (MJ/(m³ K)) | Diffusivity (mm²/s) | Effusivity (W √s/(m² K)) |
| --- | --- | --- | --- | --- |
| 100 | 0.248 | 1.01 | 0.246 | 500 |
| 300 | 0.194 | 1.13 | 0.171 | 470 |
| 600 | 0.187 | 1.15 | 0.163 | 460 |

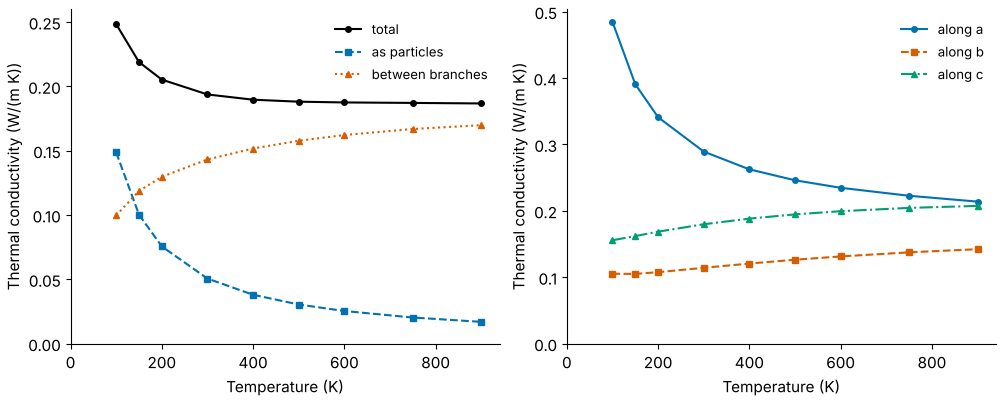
The lattice's thermal conductivity of S3, from the first run (on a mesh, with Lorentzian lines), as the mean over directions with its two parts (left), and in total along the conventional cell's axes (right).

#### Which phonons carry it

| Frequency (THz) | Particle conductivity at 300 K (mW/(m K)) |
| --- | --- |
| 0.00 to 0.29 | 3.6 |
| 0.29 to 0.58 | 9.6 |
| 0.58 to 0.88 | 10.5 |
| 0.88 to 1.17 | 7.4 |
| 1.17 to 1.46 | 5.3 |
| 1.46 to 1.75 | 3.1 |
| 1.75 to 2.04 | 2.2 |
| 2.04 to 2.33 | 2.1 |
| 2.33 to 2.63 | 0.6 |
| 2.63 to 2.92 | 0.2 |
| 2.92 to 3.21 | 0.3 |
| 3.21 to 3.50 | 1.0 |
| 3.50 to 3.79 | 1.8 |
| 3.79 to 4.08 | 0.7 |
| 4.08 to 4.38 | 0.9 |
| 4.38 to 4.67 | 0.4 |
| 4.67 to 4.96 | 0.0 |
| 4.96 to 5.25 | 0.2 |
| 5.25 to 5.54 | 0.1 |
| 5.54 to 5.83 | 0.4 |

| Mean free path up to (nm) | Share of the particle conductivity |
| --- | --- |
| 0.060 | 0.6% |
| 0.12 | 2.6% |
| 0.24 | 9.4% |
| 0.48 | 27.7% |
| 0.96 | 60.7% |
| 1.9 | 84.7% |
| 3.9 | 94.1% |
| 7.7 | 98.0% |

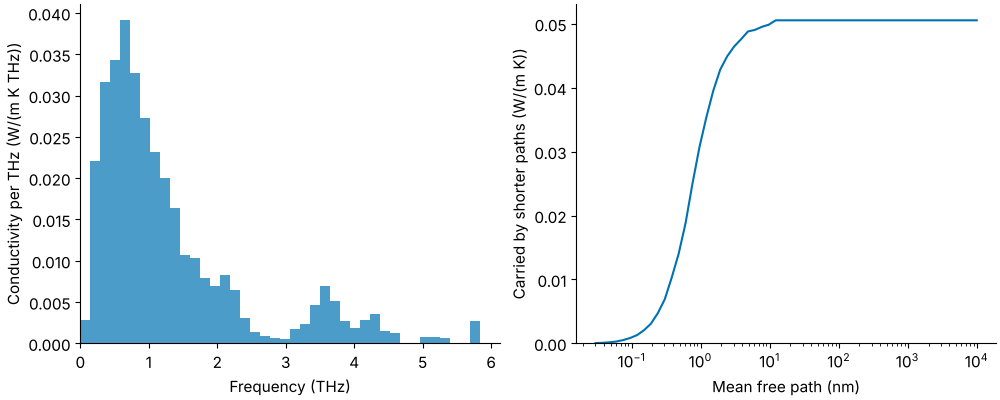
Which phonons of S3 carry the particle part of the conductivity at 300 K, by frequency (left) and accumulated over mean free path (right). Half of it comes from under 0.9 THz, and half from paths shorter than 0.77 nm.

Walls a distance L apart add a rate of about v/L to each mode. This is the mean conductivity with them, taking the terms between branches as unchanged, beside that of an isotopically pure crystal.

| T (K) | Large crystal | L = 10 nm | L = 30 nm | L = 100 nm | L = 1,000 nm | No isotopes |
| --- | --- | --- | --- | --- | --- | --- |
| 100 | 0.248 | 0.213 | 0.233 | 0.243 | 0.248 | 0.248 |
| 300 | 0.194 | 0.189 | 0.192 | 0.193 | 0.194 | 0.194 |
| 600 | 0.187 | 0.186 | 0.187 | 0.187 | 0.187 | 0.187 |

#### Convergence

At 300 K, as means over directions in W/(m K):

| Run | Wave vectors | Range of the constants (Å) | As particles | Between branches | Total |
| --- | --- | --- | --- | --- | --- |
| Main | 252 | 6.59 | 0.051 | 0.143 | 0.194 |
| Coarser mesh | 80 | 6.59 | 0.045 | 0.145 | 0.190 |
| Coarser mesh and shorter range | 80 | 5.41 | 0.046 | 0.144 | 0.191 |

The runs' differences give an error bar on the mean at 300 K. Where the finer mesh gives more, what a mesh misses is taken to go as its spacing.

| Source | Arithmetic | Change (W/(m K)) |
| --- | --- | --- |
| Mesh, carried on to an endless one | (0.194 − 0.190)/(∛(252/80) − 1) | 0.009 |
| Range of the constants | 0.191 − 0.190 | 0.001 |

The root of the sum of their squares is 0.009 W/(m K).

A finite mesh misses the longest sound waves, and relaxation times treat collisions that keep the crystal momentum as if they resisted the flow. Both tend to make the value too low, and leaving out four-phonon scattering and defects makes it too high.

### The polymorph's values

At 300 K the mean is 0.194 ± 0.009 W/(m K). That bar is the mean's alone, and covers the mesh and the range of the third-order constants, but those constants weren't tested against DFT for S3. It doesn't cover the harmonic supercell's size, four-phonon scattering, the shift of frequencies with temperature or defects, which may matter more.

At 300 K S3 conducts 0.289, 0.114 and 0.180 W/(m K) along its conventional axes a, b and c. Half of its particle part comes from mean free paths under 0.77 nm, and grains of 30 nm would bring the mean down to 0.192 W/(m K).

In S3 the modes' widths at 300 K average 12% of their frequencies, counting none as over 100%, and modes wider than their frequency hold 0.3% of the heat capacity. The theory takes the widths to be small, so the value is far rougher than its bar. With the force constants interpolated between the supercell's own wave vectors, S3 has imaginary modes down to 0.09i THz, which are left out of any sum that meets them. At q = (−1/44, 3/44, −3/22) in the conventional cell's reciprocal axes, interpolation gives 0.09i THz, and a supercell that holds that wave vector gives 0.09 THz. So that mode is an artefact of the interpolation. The potential has no spins, so magnetic order, its heat capacity and its coupling to the lattice are left out. In S3 43% of the rms force at 300 K isn't harmonic, so its values at that temperature and above are rough. No separate long-range electric term is added to the phonons, so the splitting of longitudinal from transverse optical modes is missing at Γ and rough near it. The values are for a perfect crystal, and assume that the phase survives at each temperature.

The terms between branches here have Lorentzian lines, which overstate the pairs of modes that lie far apart in frequency. A rough test took the modes as damped oscillators instead, with 16 wave vectors, a small supercell and the widths found before. At 300 K it lowers the mean conductivity of S3 by 8%, or 13% in the worst direction. So the values with Lorentzians are probably too high by about that much, which their bars don't cover.

## Powder patterns and thermal motion of polymorph S3

DFT here is VASP in r²SCAN+rVV10.

The phonons here are calculated in the learned interatomic potential that was used for the structure search.

A powder pattern is how a laboratory would recognise the phase. The lines' places follow from the cell by Bragg's law, λ = 2d sin θ, and their strengths from the structure factor F = Σ f·exp(−2π² g·U·g)·exp(2πi g·r), summed over the atoms. Here g is the reciprocal vector of length 1/d, r an atom's place, U its tensor of mean square displacements, and f its scattering strength. For X-rays f starts at the atomic number and falls with sin θ/λ, and for neutrons it's a fixed length, which doesn't grow with the atomic number. Both come from standard tables for neutral, natural atoms. The wavelength is set to λ = 1.5406 Å (copper Kα₁) throughout.

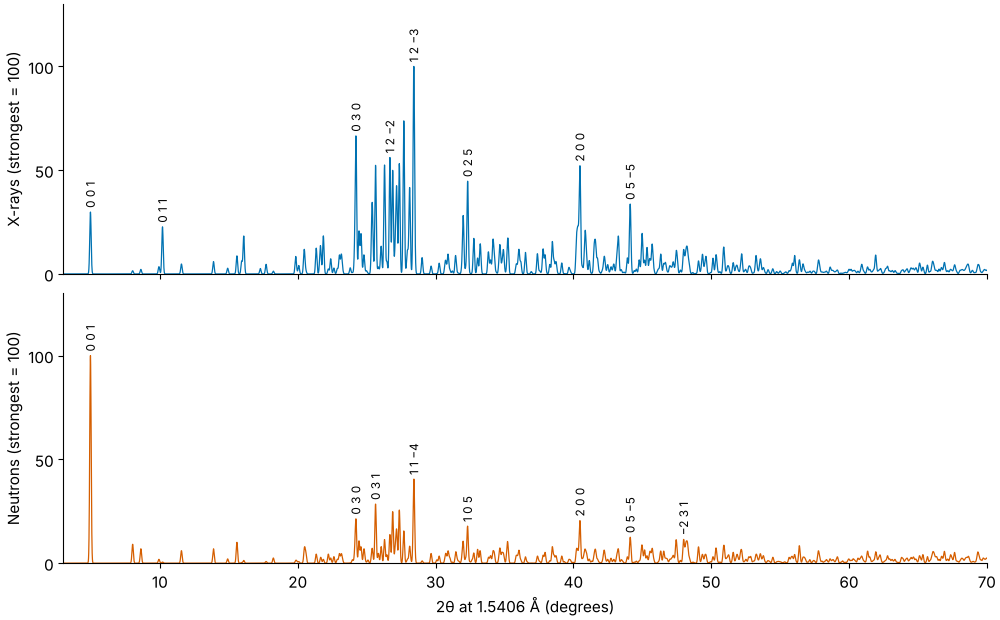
The calculated powder pattern of S3, for X-rays (top) and neutrons (bottom). Lines are given a full width of 0.12°, and some strong peaks are labelled, in the conventional cell of S3, by the reflection that adds the most at their top.

### Polymorph S3

DFT's static cell, in P1, has a = 4.411, b = 11.035 and c = 18.155 Å, with α = 100.8°, β = 90.0° and γ = 90.5°. The thermal strain comes from the learned potential's phonons in twelve strained cells. To first order it is the elastic compliance times Σ E·γ/V, where E is a mode's energy with its zero-point part, γ its Grüneisen tensor and V the volume. At 300 K that gives 0.96%, 1.56% and −0.22% along a, b and c. The cell then has a = 4.454, b = 11.207 and c = 18.114 Å, with α = 100.6°, β = 90.3° and γ = 91.2°, which is 2.4% larger in volume. The fractional coordinates are left as DFT's.

#### Thermal motion

An atom of mass m has U = Σ E·e·e*/(m·ω²), averaged over the mesh's wave vectors and summed over the branches, where E is a mode's energy with its zero-point part and e the atom's part of its eigenvector. These come from the learned potential's harmonic phonons, on a mesh of 20×8×4. A finite mesh misses a little of the longest waves' motion. At 300 K the distinct sites have the following, in Å², with B = 8π²U for the mean.

| Element and Wyckoff letter | x | y | z | Least U | Middle | Greatest | Mean U | B |
| --- | --- | --- | --- | --- | --- | --- | --- | --- |
| Mn a | 0.8102 | 0.7522 | 0.5196 | 0.0209 | 0.0240 | 0.0371 | 0.0273 | 2.16 |
| Mn a | 0.3100 | 0.7494 | 0.7155 | 0.0204 | 0.0223 | 0.0353 | 0.0260 | 2.05 |
| Sr a | 0.3132 | 0.7417 | 0.2806 | 0.0172 | 0.0332 | 0.0374 | 0.0293 | 2.31 |
| Sr a | 0.8016 | 0.7679 | 0.9450 | 0.0164 | 0.0269 | 0.0328 | 0.0254 | 2.00 |
| Ag a | 0.8853 | 0.3403 | 0.1429 | 0.0389 | 0.0813 | 0.1051 | 0.0751 | 5.93 |
| Ag a | 0.3929 | 0.1442 | 0.0942 | 0.0586 | 0.0682 | 0.1690 | 0.0986 | 7.79 |
| Ag a | 0.3580 | 0.0658 | 0.3695 | 0.0295 | 0.0405 | 0.0764 | 0.0488 | 3.85 |
| Ag a | 0.7792 | 0.4424 | 0.0078 | 0.0289 | 0.0439 | 0.0504 | 0.0411 | 3.24 |
| I a | 0.2914 | 0.5345 | 0.9341 | 0.0216 | 0.0267 | 0.0359 | 0.0281 | 2.22 |
| I a | 0.8150 | 0.6056 | 0.1506 | 0.0237 | 0.0308 | 0.0496 | 0.0347 | 2.74 |
| I a | 0.8082 | 0.2633 | 0.5546 | 0.0317 | 0.0397 | 0.0521 | 0.0412 | 3.25 |
| I a | 0.3107 | 0.8877 | 0.0787 | 0.0216 | 0.0252 | 0.0438 | 0.0302 | 2.39 |
| I a | 0.8060 | 0.6055 | 0.3725 | 0.0207 | 0.0235 | 0.0311 | 0.0251 | 1.98 |
| I a | 0.3151 | 0.9051 | 0.4735 | 0.0219 | 0.0233 | 0.0338 | 0.0263 | 2.08 |
| I a | 0.0943 | 0.2905 | 0.4196 | 0.0252 | 0.0428 | 0.0502 | 0.0394 | 3.11 |
| I a | 0.8176 | 0.9664 | 0.2710 | 0.0222 | 0.0294 | 0.0324 | 0.0280 | 2.21 |
| I a | 0.3098 | 0.6053 | 0.5663 | 0.0194 | 0.0214 | 0.0246 | 0.0218 | 1.72 |
| I a | 0.8172 | 0.9020 | 0.6630 | 0.0198 | 0.0219 | 0.0252 | 0.0223 | 1.76 |
| I a | 0.3601 | 0.2501 | 0.6880 | 0.0352 | 0.0444 | 0.0568 | 0.0455 | 3.59 |
| I a | 0.3770 | 0.2997 | 0.2355 | 0.0315 | 0.0580 | 0.0691 | 0.0529 | 4.17 |
| I a | 0.8056 | 0.6056 | 0.7600 | 0.0209 | 0.0223 | 0.0272 | 0.0235 | 1.85 |
| I a | 0.3045 | 0.9110 | 0.8566 | 0.0209 | 0.0223 | 0.0269 | 0.0234 | 1.85 |
| I a | 0.8827 | 0.1888 | 0.9929 | 0.0305 | 0.0405 | 0.0905 | 0.0538 | 4.25 |
| I a | 0.6701 | 0.2292 | 0.8160 | 0.0342 | 0.0417 | 0.0511 | 0.0423 | 3.34 |

| T (K) | Mean U of Mn | Mean U of Sr | Mean U of Ag | Mean U of I |
| --- | --- | --- | --- | --- |
| 0 | 0.0033 | 0.0026 | 0.0037 | 0.0025 |
| 100 | 0.0095 | 0.0095 | 0.0223 | 0.0115 |
| 200 | 0.0180 | 0.0183 | 0.0440 | 0.0225 |
| 300 | 0.0267 | 0.0273 | 0.0659 | 0.0336 |
| 400 | 0.0354 | 0.0364 | 0.0878 | 0.0448 |
| 600 | 0.0530 | 0.0544 | 0.1316 | 0.0671 |
| 900 | 0.0794 | 0.0816 | 0.1974 | 0.1007 |

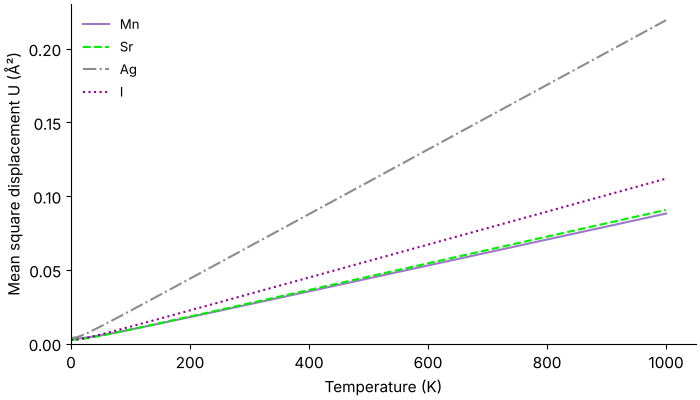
The harmonic mean square displacement along one direction in S3, averaged over directions and over each element's atoms. What remains at 0 K is zero-point motion.

#### The strongest X-ray line, worked through

For 0 1 5, d = 3.2183 Å, so 2θ = 27.70° and sin θ/λ = 0.1554 per Å. Each element's sum is over its atoms in the calculated cell of 24, and holds their phases and thermal factors.

| Element | f (electrons) | Sum, real part | Imaginary part |
| --- | --- | --- | --- |
| Mn | 20.56 | −1.010 | 1.627 |
| Sr | 31.92 | −0.375 | 0.781 |
| Ag | 40.84 | 0.033 | −0.648 |
| I | 45.33 | −4.016 | 9.001 |

Adding f times each sum gives |F| = 489.0 electrons. The line's strength is |F|² times the number of equivalent reflections, 2, times the Lorentz and polarisation factor (1 + cos²2θ)/(sin²θ·cos θ) = 32.1. Neutrons have the same form without the factor 1 + cos²2θ.

#### Lines

From 2θ = 3.1° to 70°, 396 distinct reflections reach 1% of the strongest for X-rays or for neutrons. These are the 150 strongest. Reflections that overlap are listed apart.

| h k l | d (Å) | 2θ (°) | Equivalents | X-ray F (electrons) | X-ray strength (strongest = 100) | Neutron F (fm) | Neutron strength (strongest = 100) |
| --- | --- | --- | --- | --- | --- | --- | --- |
| 0 0 1 | 17.8022 | 4.96 | 2 | 53.9 | 40.4 | 22.1 | 100.0 |
| 0 1 0 | 11.0123 | 8.02 | 2 | 19.9 | 2.1 | 10.8 | 9.1 |
| 0 1 −1 | 10.2504 | 8.62 | 2 | 25.4 | 3.0 | 10.1 | 7.0 |
| 0 0 2 | 8.9011 | 9.93 | 2 | 37.2 | 4.8 | 6.0 | 1.8 |
| 0 1 1 | 8.6758 | 10.19 | 2 | 97.0 | 30.8 | 3.3 | 0.5 |
| 0 1 −2 | 7.6473 | 11.56 | 2 | 50.7 | 6.5 | 12.6 | 6.0 |
| 0 1 2 | 6.3711 | 13.89 | 2 | 68.0 | 8.1 | 16.2 | 6.9 |
| 0 1 −3 | 5.6803 | 15.59 | 2 | 92.6 | 11.8 | 21.8 | 10.0 |
| 0 2 −1 | 5.5580 | 15.93 | 2 | 78.5 | 8.1 | 3.8 | 0.3 |
| 0 2 0 | 5.5061 | 16.08 | 2 | 138.1 | 24.7 | 8.1 | 1.3 |
| 0 2 1 | 5.0058 | 17.70 | 2 | 76.9 | 6.3 | 7.0 | 0.8 |
| 0 2 −3 | 4.4686 | 19.85 | 2 | 114.6 | 11.0 | 9.1 | 1.1 |
| 0 1 −4 | 4.4196 | 20.07 | 2 | 81.9 | 5.5 | 7.6 | 0.7 |
| 0 2 2 | 4.3379 | 20.46 | 2 | 110.5 | 9.6 | 10.6 | 1.4 |
| 1 0 −1 | 4.3298 | 20.50 | 2 | 97.5 | 7.5 | 22.2 | 6.1 |
| 1 0 1 | 4.3101 | 20.59 | 2 | 45.6 | 1.6 | 18.9 | 4.4 |
| 1 −1 0 | 4.1598 | 21.34 | 2 | 152.7 | 16.8 | 19.6 | 4.4 |
| 1 −1 1 | 4.1063 | 21.62 | 2 | 123.5 | 10.7 | 2.8 | 0.1 |
| 1 1 0 | 4.0975 | 21.67 | 2 | 118.6 | 9.9 | 15.8 | 2.8 |
| 1 1 −1 | 4.0626 | 21.86 | 2 | 190.0 | 24.8 | 13.0 | 1.8 |
| 1 0 2 | 3.9671 | 22.39 | 2 | 123.1 | 9.9 | 15.4 | 2.5 |
| 1 −1 2 | 3.8595 | 23.03 | 2 | 139.8 | 12.1 | 21.4 | 4.5 |
| 1 1 −2 | 3.8369 | 23.16 | 2 | 140.0 | 11.9 | 20.4 | 4.1 |
| −1 1 2 | 3.6837 | 24.14 | 2 | 157.7 | 13.9 | 22.5 | 4.6 |
| 0 3 0 | 3.6708 | 24.23 | 2 | 395.3 | 86.7 | 47.6 | 20.2 |
| 0 3 −2 | 3.6386 | 24.44 | 2 | 225.8 | 27.8 | 34.9 | 10.6 |
| 1 1 2 | 3.6170 | 24.59 | 2 | 219.6 | 25.9 | 29.9 | 7.8 |
| 0 1 −5 | 3.5872 | 24.80 | 2 | 149.8 | 11.9 | 26.4 | 5.9 |
| 1 −1 3 | 3.5078 | 25.37 | 2 | 170.3 | 14.6 | 9.2 | 0.7 |
| 1 1 −3 | 3.5012 | 25.42 | 2 | 241.1 | 29.2 | 22.1 | 4.0 |
| 1 −2 0 | 3.4997 | 25.43 | 2 | 91.2 | 4.2 | 9.4 | 0.7 |
| 0 3 1 | 3.4706 | 25.65 | 2 | 379.8 | 71.0 | 59.7 | 28.5 |
| 1 2 −1 | 3.4436 | 25.85 | 2 | 96.3 | 4.5 | 24.4 | 4.7 |
| 0 3 −3 | 3.4168 | 26.06 | 2 | 190.4 | 17.2 | 31.9 | 7.9 |
| 1 −2 2 | 3.3861 | 26.30 | 2 | 390.3 | 71.1 | 38.6 | 11.3 |
| −1 2 1 | 3.3648 | 26.47 | 2 | 132.3 | 8.1 | 23.1 | 4.0 |
| 1 2 −2 | 3.3374 | 26.69 | 2 | 409.8 | 76.0 | 43.1 | 13.7 |
| −1 1 3 | 3.3130 | 26.89 | 2 | 389.6 | 67.6 | 58.3 | 24.8 |
| 1 2 1 | 3.2906 | 27.08 | 2 | 193.3 | 16.4 | 30.3 | 6.6 |
| 0 2 −5 | 3.2786 | 27.18 | 2 | 355.8 | 55.1 | 46.5 | 15.4 |
| 1 1 3 | 3.2557 | 27.37 | 2 | 409.9 | 72.1 | 60.2 | 25.6 |
| 0 1 5 | 3.2183 | 27.70 | 2 | 489.0 | 100.0 | 47.5 | 15.5 |
| 0 3 2 | 3.1921 | 27.93 | 2 | 136.4 | 7.6 | 11.3 | 0.9 |
| 0 2 4 | 3.1856 | 27.99 | 2 | 158.4 | 10.3 | 14.4 | 1.4 |
| 1 −2 3 | 3.1707 | 28.12 | 2 | 371.8 | 56.0 | 34.1 | 7.8 |
| −1 2 2 | 3.1417 | 28.39 | 2 | 177.3 | 12.5 | 15.9 | 1.7 |
| 1 1 −4 | 3.1383 | 28.42 | 2 | 315.7 | 39.5 | 50.2 | 16.6 |
| 1 2 −3 | 3.1381 | 28.42 | 2 | 347.7 | 47.9 | 31.2 | 6.4 |
| 1 −1 4 | 3.1355 | 28.44 | 2 | 297.7 | 35.0 | 48.0 | 15.1 |
| 1 0 4 | 3.1328 | 28.47 | 2 | 147.1 | 8.5 | 22.2 | 3.2 |
| 1 2 2 | 3.0739 | 29.02 | 2 | 167.8 | 10.7 | 13.1 | 1.1 |
| 0 1 −6 | 3.0078 | 29.68 | 2 | 119.2 | 5.1 | 27.7 | 4.7 |
| −1 1 4 | 2.9509 | 30.26 | 2 | 142.5 | 7.0 | 24.2 | 3.4 |
| 1 −2 4 | 2.9107 | 30.69 | 2 | 130.3 | 5.7 | 18.2 | 1.9 |
| 1 1 4 | 2.9042 | 30.76 | 2 | 129.6 | 5.6 | 25.9 | 3.8 |
| 0 3 3 | 2.8919 | 30.90 | 2 | 117.1 | 4.5 | 18.8 | 2.0 |
| 1 2 −4 | 2.8913 | 30.90 | 2 | 122.8 | 5.0 | 11.2 | 0.7 |
| 1 −3 2 | 2.8422 | 31.45 | 2 | 184.3 | 10.8 | 16.4 | 1.5 |
| 1 0 −5 | 2.7940 | 32.01 | 2 | 270.1 | 22.4 | 37.3 | 7.3 |
| 1 3 −2 | 2.7937 | 32.01 | 2 | 215.2 | 14.2 | 19.7 | 2.0 |
| 1 0 5 | 2.7678 | 32.32 | 2 | 280.5 | 23.6 | 38.8 | 7.8 |
| −1 3 1 | 2.7676 | 32.32 | 2 | 168.3 | 8.5 | 33.2 | 5.7 |
| 0 2 5 | 2.7660 | 32.34 | 2 | 314.6 | 29.7 | 30.1 | 4.7 |
| 1 −3 3 | 2.7301 | 32.78 | 2 | 282.3 | 23.2 | 31.0 | 4.8 |
| 1 3 1 | 2.7081 | 33.05 | 2 | 190.2 | 10.4 | 36.6 | 6.6 |
| 0 4 −3 | 2.6946 | 33.22 | 2 | 167.1 | 7.9 | 30.3 | 4.5 |
| 1 3 −3 | 2.6918 | 33.26 | 2 | 213.6 | 12.9 | 19.2 | 1.8 |
| 0 4 1 | 2.6479 | 33.83 | 2 | 198.8 | 10.8 | 14.2 | 1.0 |
| 1 −2 5 | 2.6453 | 33.86 | 2 | 125.7 | 4.3 | 20.5 | 2.0 |
| 1 2 −5 | 2.6351 | 33.99 | 2 | 181.6 | 8.9 | 27.4 | 3.5 |
| −1 3 2 | 2.6223 | 34.17 | 2 | 278.6 | 20.7 | 32.7 | 5.0 |
| −1 2 4 | 2.6151 | 34.26 | 2 | 196.4 | 10.2 | 30.6 | 4.3 |
| 1 1 5 | 2.5899 | 34.61 | 2 | 139.0 | 5.0 | 21.0 | 2.0 |
| 0 1 −7 | 2.5848 | 34.68 | 2 | 256.2 | 16.9 | 37.6 | 6.4 |
| 1 −3 4 | 2.5748 | 34.82 | 2 | 152.9 | 6.0 | 31.6 | 4.5 |
| 1 3 2 | 2.5674 | 34.92 | 2 | 233.8 | 13.9 | 26.4 | 3.1 |
| 1 3 −4 | 2.5466 | 35.21 | 2 | 172.7 | 7.4 | 34.9 | 5.3 |
| 0 0 7 | 2.5432 | 35.26 | 2 | 263.6 | 17.3 | 32.0 | 4.5 |
| 0 4 2 | 2.5029 | 35.85 | 2 | 152.3 | 5.6 | 26.8 | 3.1 |
| 0 2 −7 | 2.4905 | 36.03 | 2 | 202.4 | 9.7 | 25.9 | 2.8 |
| 1 −1 6 | 2.4880 | 36.07 | 2 | 171.7 | 7.0 | 29.2 | 3.6 |
| 1 0 −6 | 2.4802 | 36.19 | 2 | 179.2 | 7.5 | 18.5 | 1.4 |
| 1 0 6 | 2.4582 | 36.52 | 2 | 247.0 | 14.0 | 27.1 | 3.0 |
| 0 4 −5 | 2.4033 | 37.39 | 2 | 242.9 | 12.9 | 26.3 | 2.7 |
| 1 −4 2 | 2.3778 | 37.80 | 2 | 273.4 | 16.0 | 30.7 | 3.6 |
| −1 2 5 | 2.3692 | 37.95 | 2 | 237.4 | 11.9 | 36.3 | 5.1 |
| 0 4 3 | 2.3380 | 38.47 | 2 | 234.6 | 11.3 | 39.4 | 5.8 |
| 1 4 −2 | 2.3378 | 38.48 | 2 | 215.5 | 9.5 | 23.1 | 2.0 |
| 1 2 5 | 2.3304 | 38.60 | 2 | 199.1 | 8.1 | 30.7 | 3.5 |
| 1 −4 3 | 2.3228 | 38.74 | 2 | 187.8 | 7.1 | 29.8 | 3.3 |
| 0 3 −7 | 2.2986 | 39.16 | 2 | 185.9 | 6.8 | 26.7 | 2.6 |
| 1 1 −7 | 2.2401 | 40.23 | 2 | 331.1 | 20.4 | 40.3 | 5.6 |
| 1 −4 4 | 2.2353 | 40.32 | 2 | 302.2 | 16.9 | 28.6 | 2.8 |
| 0 4 −6 | 2.2343 | 40.33 | 2 | 173.8 | 5.6 | 9.7 | 0.3 |
| 1 −1 7 | 2.2309 | 40.40 | 2 | 269.4 | 13.4 | 30.6 | 3.2 |
| 2 0 0 | 2.2265 | 40.48 | 2 | 600.8 | 66.2 | 75.3 | 19.4 |
| 1 4 −4 | 2.2072 | 40.85 | 2 | 338.4 | 20.6 | 33.5 | 3.8 |
| −1 4 2 | 2.2031 | 40.93 | 2 | 198.4 | 7.0 | 20.7 | 1.4 |
| 2 −1 0 | 2.1916 | 41.16 | 2 | 222.4 | 8.7 | 24.0 | 1.9 |
| 1 −2 7 | 2.1740 | 41.50 | 2 | 209.1 | 7.6 | 25.2 | 2.1 |
| 1 2 −7 | 2.1733 | 41.52 | 2 | 176.9 | 5.4 | 19.7 | 1.3 |
| 0 4 4 | 2.1690 | 41.60 | 2 | 293.5 | 14.9 | 37.6 | 4.6 |
| 1 4 2 | 2.1612 | 41.76 | 2 | 177.7 | 5.4 | 17.4 | 1.0 |
| 0 5 1 | 2.1382 | 42.23 | 2 | 175.7 | 5.1 | 37.9 | 4.6 |
| 0 5 −4 | 2.1371 | 42.26 | 2 | 175.5 | 5.1 | 17.4 | 1.0 |
| 1 −4 5 | 2.1260 | 42.49 | 2 | 181.6 | 5.4 | 23.1 | 1.7 |
| 1 4 −5 | 2.1040 | 42.95 | 2 | 172.3 | 4.8 | 21.8 | 1.5 |
| −1 3 5 | 2.0947 | 43.15 | 2 | 259.9 | 10.7 | 31.9 | 3.1 |
| −1 4 3 | 2.0892 | 43.27 | 2 | 335.7 | 17.8 | 32.9 | 3.3 |
| 1 3 5 | 2.0599 | 43.92 | 2 | 260.8 | 10.4 | 32.0 | 3.0 |
| 1 4 3 | 2.0513 | 44.11 | 2 | 349.0 | 18.4 | 36.1 | 3.8 |
| 0 5 −5 | 2.0501 | 44.14 | 2 | 409.9 | 25.4 | 51.0 | 7.6 |
| 1 1 −8 | 2.0224 | 44.78 | 2 | 250.2 | 9.2 | 19.0 | 1.0 |
| 1 −5 2 | 2.0145 | 44.96 | 2 | 185.1 | 5.0 | 32.7 | 3.0 |
| 1 −1 8 | 2.0137 | 44.98 | 2 | 278.5 | 11.2 | 24.3 | 1.7 |
| 0 1 −9 | 2.0126 | 45.01 | 2 | 254.2 | 9.3 | 32.7 | 3.0 |
| 0 4 5 | 2.0060 | 45.16 | 2 | 207.4 | 6.2 | 39.5 | 4.4 |
| 1 0 −8 | 1.9983 | 45.35 | 2 | 317.4 | 14.3 | 30.0 | 2.5 |
| 1 −5 0 | 1.9914 | 45.51 | 2 | 222.0 | 6.9 | 32.0 | 2.9 |
| 1 5 −2 | 1.9830 | 45.72 | 2 | 181.1 | 4.6 | 32.8 | 3.0 |
| 1 0 8 | 1.9829 | 45.72 | 2 | 281.6 | 11.1 | 24.8 | 1.7 |
| 1 5 0 | 1.9574 | 46.35 | 2 | 287.5 | 11.2 | 41.4 | 4.6 |
| 0 5 −6 | 1.9491 | 46.56 | 2 | 211.4 | 6.0 | 44.5 | 5.3 |
| −1 5 1 | 1.9444 | 46.68 | 2 | 216.9 | 6.3 | 22.4 | 1.3 |
| 2 −3 0 | 1.9223 | 47.25 | 2 | 238.7 | 7.4 | 36.3 | 3.4 |
| 2 −3 2 | 1.9142 | 47.46 | 2 | 252.4 | 8.2 | 42.7 | 4.7 |
| 1 5 1 | 1.9110 | 47.54 | 2 | 212.2 | 5.8 | 21.5 | 1.2 |
| 2 1 −5 | 1.8940 | 48.00 | 2 | 204.7 | 5.2 | 35.2 | 3.2 |
| 2 −1 5 | 1.8895 | 48.12 | 2 | 211.4 | 5.6 | 36.4 | 3.4 |
| 1 −3 8 | 1.8876 | 48.17 | 2 | 234.9 | 6.8 | 45.6 | 5.2 |
| 2 3 0 | 1.8856 | 48.22 | 2 | 193.0 | 4.6 | 29.3 | 2.2 |
| 2 3 −2 | 1.8845 | 48.25 | 2 | 235.2 | 6.8 | 39.5 | 3.9 |
| 1 3 −8 | 1.8829 | 48.30 | 2 | 224.5 | 6.2 | 42.2 | 4.5 |
| −2 1 5 | 1.8441 | 49.38 | 2 | 273.0 | 8.7 | 28.5 | 2.0 |
| 2 2 −5 | 1.8385 | 49.54 | 2 | 205.1 | 4.9 | 34.9 | 2.9 |
| 0 6 0 | 1.8354 | 49.63 | 2 | 296.6 | 10.2 | 36.7 | 3.2 |
| 2 1 5 | 1.8182 | 50.13 | 2 | 300.4 | 10.2 | 35.5 | 3.0 |
| 0 1 −10 | 1.8109 | 50.35 | 2 | 294.3 | 9.7 | 53.6 | 6.7 |
| 0 6 1 | 1.7922 | 50.91 | 2 | 274.4 | 8.2 | 25.3 | 1.5 |
| −1 2 8 | 1.7909 | 50.95 | 2 | 235.5 | 6.1 | 46.8 | 5.0 |
| 1 2 8 | 1.7699 | 51.60 | 2 | 227.6 | 5.5 | 44.9 | 4.5 |
| −2 2 5 | 1.7502 | 52.22 | 2 | 330.7 | 11.3 | 39.4 | 3.4 |
| 2 2 5 | 1.7190 | 53.24 | 2 | 328.1 | 10.6 | 39.4 | 3.3 |
| 0 6 −6 | 1.7084 | 53.60 | 2 | 231.7 | 5.2 | 22.6 | 1.1 |
| 2 −4 5 | 1.6435 | 55.90 | 2 | 270.7 | 6.5 | 34.8 | 2.4 |
| 0 4 −10 | 1.6393 | 56.05 | 2 | 332.3 | 9.7 | 39.5 | 3.1 |
| −2 4 3 | 1.6306 | 56.38 | 2 | 238.8 | 4.9 | 42.2 | 3.5 |
| 2 4 −5 | 1.6233 | 56.66 | 2 | 268.4 | 6.2 | 35.4 | 2.4 |
| 2 −5 5 | 1.5193 | 60.93 | 2 | 263.2 | 5.0 | 36.2 | 2.3 |
| 2 5 −5 | 1.4973 | 61.92 | 2 | 245.6 | 4.2 | 32.8 | 1.8 |

### Limits

As a test, six supercells were drawn from the harmonic phonons' own distribution of displacements, with zero-point motion. This is the rms force that the harmonic constants miss in them, as a share of the whole, at the first of 100, 300 and 600 K where it passes 40%. A large share need not shift an element's mean frequency much.

| T (K) | All atoms of S3 | Mn | Sr | Ag | I |
| --- | --- | --- | --- | --- | --- |
| 300 | 43% | 38% | 31% | 60% | 38% |

Texture, absorption, anomalous scattering and diffuse scattering are left out. The neutron pattern is the nuclei's alone, with no magnetic lines. With the force constants interpolated between the supercell's own wave vectors, S3 has imaginary modes down to 0.09i THz, which are left out of any sum that meets them. At q = (−1/44, 3/44, −3/22) in the conventional cell's reciprocal axes, interpolation gives 0.09i THz, and a supercell that holds that wave vector gives 0.09 THz. So that mode is an artefact of the interpolation. In S3 43% of the rms force at 300 K isn't harmonic, so its values at that temperature and above are rough. No separate long-range electric term is added to the phonons, so the splitting of longitudinal from transverse optical modes is missing at Γ and rough near it. Fluorescence from Mn would raise the background at this wavelength (copper Kα₁).
